# Simulated properties of Ce3Tl2Zn2O9, polymorph S33

The nominal charges in Ce3Tl2Zn2O9 are Ce +4, Tl +1, Zn +2 and O -2. A structure search gave the polymorphs and their orderings their names. “The learned potential” is the interatomic potential of that search. These logs supplement a report on the compound, whose other calculations supply the inputs that aren't derived here.

S33, an ordered state, as relaxed in r²SCAN+rVV10 with no U, in fractional coordinates:
P1; a 7.676, b 7.811, c 16.023, α 95.8, β 96.6, γ 90.0
Ce 0.850 0.684 0.503
Ce 0.847 0.185 0.502
Ce 0.551 0.408 0.330
Ce 0.138 0.967 0.676
Ce 0.638 0.472 0.671
Ce 0.554 0.890 0.337
Ce 0.346 0.686 0.505
Ce 0.346 0.184 0.504
Ce 0.068 0.400 0.334
Ce 0.639 0.965 0.675
Ce 0.139 0.472 0.675
Ce 0.056 0.906 0.336
Tl 0.501 0.827 0.074
Tl 0.206 0.993 0.913
Tl 0.511 0.379 0.102
Tl 0.688 0.532 0.917
Tl 0.224 0.090 0.151
Tl 0.740 0.024 0.939
Tl 0.990 0.395 0.081
Tl 0.205 0.531 0.926
Zn 0.914 0.245 0.786
Zn 0.812 0.094 0.184
Zn 0.259 0.637 0.204
Zn 0.916 0.742 0.803
Zn 0.418 0.243 0.785
Zn 0.968 0.777 0.055
Zn 0.775 0.669 0.201
Zn 0.423 0.745 0.801
O 0.410 0.484 0.759
O 0.658 0.735 0.755
O 0.894 0.009 0.081
O 0.774 0.910 0.255
O 0.008 0.619 0.251
O 0.677 0.285 0.222
O 0.189 0.659 0.085
O 0.912 0.992 0.769
O 0.828 0.915 0.423
O 0.827 0.419 0.410
O 0.618 0.701 0.586
O 0.617 0.201 0.581
O 0.868 0.452 0.585
O 0.369 0.952 0.594
O 0.571 0.162 0.403
O 0.082 0.671 0.420
O 0.158 0.738 0.761
O 0.937 0.768 0.927
O 0.159 0.237 0.759
O 0.408 0.991 0.767
O 0.291 0.403 0.247
O 0.288 0.879 0.257
O 0.550 0.630 0.242
O 0.039 0.146 0.258
O 0.771 0.622 0.080
O 0.657 0.234 0.751
O 0.328 0.919 0.425
O 0.326 0.416 0.419
O 0.117 0.702 0.590
O 0.117 0.202 0.590
O 0.367 0.453 0.589
O 0.868 0.952 0.593
O 0.077 0.166 0.422
O 0.574 0.668 0.416
O 0.907 0.485 0.759
O 0.434 0.746 0.924
Ce has 7 or 8 O at 2.21–2.50 Å; Tl has 2 to 5 O at 2.35–3.04 Å (uncounted ones from 3.01); Zn has 4 or 5 O at 1.90–2.25 Å.
By those neighbours, the Ce polyhedra share corners and edges with one another and form sheets; the Tl polyhedra share corners and edges with one another and form chains; the Zn polyhedra share corners with one another and form sheets. All the bonds between cations and anions together form a three-dimensional network.

A calculation below may use another cell or other axes, or relax the structure again.

## Charges and bonding of Ce3Tl2Zn2O9 in polymorph S33

It is one ordered structure, in space group P1.

Bader's analysis divides space at the surfaces across which the electron density has no gradient, so that each nucleus has a basin. The basins were found in the density of all electrons, rebuilt from the projector-augmented waves, with the weights of Yu and Trinkle in critic2. The smooth valence density was then added up in them, since a grid can't resolve the cusps at the nuclei.

The cell has 64 atoms, and these vectors in Å, which fix the axes x, y and z and all fractional coordinates: a₁ = (7.6756, 0.0000, 0.0000); a₂ = (-0.0005, 7.8106, 0.0000); a₃ = (-1.8345, -1.6145, 15.8356). The density is that of r²SCAN+rVV10 in VASP at 600 eV, on a 2×2×1 mesh of k-points, and is tabulated on a grid of 128×144×270 points.

```
       N       E                     dE             d eps       ncg     rms          rms(c)
DAV:   1    -0.122962378692E+04   -0.12296E+04   -0.16361E+01  4768   0.301E+01    0.212E+01
DAV:   2    -0.122763857713E+04    0.19852E+01   -0.52798E+00  4368   0.183E+01    0.234E+01
DAV:   3    -0.122775729902E+04   -0.11872E+00   -0.19956E+00  4984   0.432E+00    0.185E+01
DAV:   4    -0.122763910566E+04    0.11819E+00   -0.79347E-01  5024   0.697E+00    0.107E+01
DAV:   5    -0.122770794641E+04   -0.68841E-01   -0.94560E-01  5528   0.622E+00    0.625E+00
DAV:   6    -0.122765583736E+04    0.52109E-01   -0.26050E-01  4598   0.387E+00    0.354E+00
DAV:   7    -0.122761149585E+04    0.44342E-01   -0.14092E-01  4960   0.222E+00    0.333E+00
DAV:   8    -0.122760179642E+04    0.96994E-02   -0.49397E-02  4552   0.133E+00    0.195E+00
DAV:   9    -0.122759872595E+04    0.30705E-02   -0.27792E-02  5664   0.567E-01    0.173E+00
DAV:  10    -0.122759740152E+04    0.13244E-02   -0.48164E-03  5112   0.372E-01    0.147E+00
DAV:  11    -0.122759445620E+04    0.29453E-02   -0.58186E-03  4792   0.349E-01    0.829E-01
DAV:  12    -0.122759435930E+04    0.96901E-04   -0.44322E-03  5472   0.261E-01    0.386E-01
DAV:  13    -0.122759447697E+04   -0.11767E-03   -0.56481E-04  4216   0.123E-01    0.385E-01
DAV:  14    -0.122759447810E+04   -0.11295E-05   -0.51576E-04  4368   0.125E-01    0.340E-01
DAV:  15    -0.122759421897E+04    0.25913E-03   -0.60562E-04  4584   0.915E-02    0.220E-01
DAV:  16    -0.122759417914E+04    0.39838E-04   -0.12081E-04  3144   0.585E-02    0.180E-01
DAV:  17    -0.122759408444E+04    0.94695E-04   -0.14598E-04  2912   0.608E-02    0.128E-01
DAV:  18    -0.122759403677E+04    0.47672E-04   -0.44962E-04  4312   0.826E-02    0.132E-01
DAV:  19    -0.122759403638E+04    0.38532E-06   -0.69300E-05  2432   0.424E-02
   1 F= -.12275940E+04 E0= -.12275940E+04  d E =-.121256E-31
```

This is critic2's table, with the atoms in order of atomic number. Volumes are in bohr³, each of 0.14818 Å³. The last column has the valence electrons in each basin, and the columns cp, ncp and mult, which label the sites, aren't used. Nor are Pop and Lap, the sums of the whole density and its Laplacian, which the cusps spoil.

```
* Integrated atomic properties
# Integrable properties 1 to 4
# Id   cp   ncp   Name  Z   mult     Volume            Pop             Lap          electrons
  1    1    1      O    8   --   8.11524463E+01  9.22161786E+00  6.41353642E-02  7.23253904E+00
  2    2    2      O    8   --   8.24822350E+01  9.25593070E+00 -1.75703590E-01  7.23393589E+00
  3    3    3      O    8   --   9.42386404E+01  9.20719369E+00  8.94029005E-01  7.22910006E+00
  4    4    4      O    8   --   8.65063458E+01  9.34486554E+00 -1.08310359E+00  7.24348358E+00
  5    5    5      O    8   --   8.93276457E+01  9.29933963E+00 -5.73560209E-01  7.25206288E+00
  6    6    6      O    8   --   1.04054612E+02  9.22972536E+00  1.09931330E-01  7.21750927E+00
  7    7    7      O    8   --   9.18029080E+01  9.28570389E+00 -2.23202399E-01  7.23021229E+00
  8    8    8      O    8   --   8.31775351E+01  9.22495336E+00 -1.32813976E+00  7.24060881E+00
  9    9    9      O    8   --   8.40859990E+01  9.19970486E+00  3.78658430E-01  7.18947325E+00
  10   10   10     O    8   --   9.09361245E+01  9.22384094E+00  3.95505528E-02  7.22144426E+00
  11   11   11     O    8   --   8.38441171E+01  9.22343544E+00  7.78267000E-01  7.19393621E+00
  12   12   12     O    8   --   8.61722470E+01  9.25527027E+00 -2.02663469E-01  7.19454883E+00
  13   13   13     O    8   --   8.54482953E+01  9.33171375E+00  3.41587328E-02  7.20198587E+00
  14   14   14     O    8   --   8.51762607E+01  9.19113960E+00 -1.25863683E-01  7.20331340E+00
  15   15   15     O    8   --   9.50793206E+01  9.24075286E+00  2.56846470E-01  7.22695122E+00
  16   16   16     O    8   --   8.40427978E+01  9.15314730E+00  4.72117514E-01  7.18782836E+00
  17   17   17     O    8   --   8.15300228E+01  9.23653683E+00 -1.91970125E-01  7.23826126E+00
  18   18   18     O    8   --   8.82038606E+01  9.25514963E+00  1.93244941E-01  7.24154430E+00
  19   19   19     O    8   --   8.24913496E+01  9.25127059E+00  1.52992045E+00  7.23909471E+00
  20   20   20     O    8   --   8.45276389E+01  9.24370999E+00 -2.85692961E-01  7.23990115E+00
  21   21   21     O    8   --   8.84979709E+01  9.19527649E+00  7.19573342E-02  7.20484084E+00
  22   22   22     O    8   --   9.03830992E+01  9.18844483E+00  1.37329738E-01  7.20658322E+00
  23   23   23     O    8   --   8.30865025E+01  9.20999226E+00  1.89321187E+00  7.23751981E+00
  24   24   24     O    8   --   8.47561790E+01  9.19690154E+00  6.20000539E-01  7.19296564E+00
  25   25   25     O    8   --   8.45656749E+01  9.21539592E+00 -1.13745678E+00  7.23501199E+00
  26   26   26     O    8   --   8.23479129E+01  9.23924587E+00  1.14561864E+00  7.23510147E+00
  27   27   27     O    8   --   8.34142514E+01  9.18814451E+00 -6.47236572E-01  7.18845736E+00
  28   28   28     O    8   --   8.51561177E+01  9.20522206E+00 -3.41039970E-02  7.20712156E+00
  29   29   29     O    8   --   8.39853356E+01  9.24046440E+00  4.38355002E-01  7.19840807E+00
  30   30   30     O    8   --   8.52671140E+01  9.23689823E+00  6.67672521E-01  7.19739560E+00
  31   31   31     O    8   --   8.41884368E+01  9.25345013E+00  1.83944067E-01  7.19784579E+00
  32   32   32     O    8   --   8.58945996E+01  9.26562606E+00 -2.32523678E-01  7.20245151E+00
  33   33   33     O    8   --   8.28758354E+01  9.25229642E+00 -6.08099359E-03  7.18110346E+00
  34   34   34     O    8   --   8.38927354E+01  9.18606195E+00  3.33280827E-01  7.20720879E+00
  35   35   35     O    8   --   8.23681047E+01  9.27394112E+00  6.41732869E-01  7.23521032E+00
  36   36   36     O    8   --   8.97110736E+01  9.17036404E+00  2.09944940E+00  7.20121660E+00
  37   37   37     Zn   30  --   8.09676229E+01  3.08358509E+01 -2.16300351E+00  1.07522808E+01
  38   38   38     Zn   30  --   7.33712806E+01  2.82181740E+01 -1.21021781E-01  1.07522735E+01
  39   39   39     Zn   30  --   6.69246961E+01  2.98153703E+01 -7.04416746E-01  1.07236879E+01
  40   40   40     Zn   30  --   6.39359186E+01  2.85791511E+01  4.54729047E-02  1.06973207E+01
  41   41   41     Zn   30  --   8.19164801E+01  2.83329318E+01 -1.97957901E-01  1.07481693E+01
  42   42   42     Zn   30  --   7.31008050E+01  3.07483795E+01  7.38636096E-01  1.07779100E+01
  43   43   43     Zn   30  --   6.95059104E+01  2.79342058E+01  9.81247195E-01  1.07589018E+01
  44   44   44     Zn   30  --   6.43998609E+01  2.84491530E+01  8.81554086E-01  1.07040564E+01
  45   45   45     Ce   58  --   1.01880328E+02  5.43289561E+01 -5.59740136E-01  9.61484619E+00
  46   46   46     Ce   58  --   1.03301533E+02  5.33292619E+01  3.37144442E-01  9.61499508E+00
  47   47   47     Ce   58  --   1.05941791E+02  5.38233298E+01  6.19838357E-01  9.63725649E+00
  48   48   48     Ce   58  --   1.00658905E+02  5.34676459E+01  1.21963698E-03  9.63042483E+00
  49   49   49     Ce   58  --   1.00221159E+02  5.41531662E+01 -7.87264593E-01  9.62400016E+00
  50   50   50     Ce   58  --   1.07388995E+02  6.89441733E+01  1.39938304E+00  9.63756498E+00
  51   51   51     Ce   58  --   1.01067770E+02  5.37097636E+01 -2.66602996E-01  9.61635990E+00
  52   52   52     Ce   58  --   1.02143778E+02  5.38447510E+01 -5.55010326E-01  9.61593307E+00
  53   53   53     Ce   58  --   1.06611668E+02  5.39159526E+01 -8.83585429E-02  9.63720488E+00
  54   54   54     Ce   58  --   1.01354067E+02  5.41685179E+01 -9.03304044E-02  9.62422071E+00
  55   55   55     Ce   58  --   1.00765863E+02  5.48685971E+01 -2.73504221E-01  9.62376515E+00
  56   56   56     Ce   58  --   1.02734377E+02  5.40511261E+01 -3.81637619E-02  9.62009019E+00
  57   57   57     Tl   81  --   1.73401207E+02  1.40317317E+02 -4.31711113E+00  1.43500996E+01
  58   58   58     Tl   81  --   1.98949025E+02  7.60780536E+01 -7.05534011E-01  1.43423142E+01
  59   59   59     Tl   81  --   1.95508049E+02  7.42245325E+01  7.83084568E-01  1.43649236E+01
  60   60   60     Tl   81  --   1.82391540E+02  7.66087476E+01 -2.73560317E-01  1.43436448E+01
  61   61   61     Tl   81  --   1.70608101E+02  8.03351398E+01 -5.58602401E-01  1.43286728E+01
  62   62   62     Tl   81  --   2.02257797E+02  7.43934652E+01 -2.79499880E-01  1.43566459E+01
  63   63   63     Tl   81  --   1.82699583E+02  8.15444575E+01 -1.36909851E+00  1.43661204E+01
  64   64   64     Tl   81  --   1.87950130E+02  7.94978091E+01  8.25090036E-01  1.43501415E+01
------------------------------------------------------------------------------------------------
  Sum                            6.40662959E+03  1.91091071E+03 -5.61802826E-11  5.76000001E+02
```

critic2 took 14.9 s, reading the grids included, with 16 threads (AMD EPYC).

The basins hold 576.000 of the cell's 576 valence electrons, and fill 949.36 of its 949.36 Å³. An atom's charge is the valence count that the calculation gives it, less the electrons N in its basin. Its radius is that of a sphere of the basin's volume.

| Site | Atoms | Fractional position | Valence | N | Charge (e) | Volume (Å³) | Radius (Å) |
| --- | --- | --- | --- | --- | --- | --- | --- |
| Ce1 | 1 | 0.850 0.684 0.503 | 12 | 9.615 | +2.385 | 15.10 | 1.53 |
| Ce2 | 1 | 0.847 0.185 0.502 | 12 | 9.615 | +2.385 | 15.31 | 1.54 |
| Ce3 | 1 | 0.551 0.408 0.330 | 12 | 9.637 | +2.363 | 15.70 | 1.55 |
| Ce4 | 1 | 0.138 0.967 0.676 | 12 | 9.630 | +2.370 | 14.92 | 1.53 |
| Ce5 | 1 | 0.638 0.472 0.671 | 12 | 9.624 | +2.376 | 14.85 | 1.52 |
| Ce6 | 1 | 0.554 0.890 0.337 | 12 | 9.638 | +2.362 | 15.91 | 1.56 |
| Ce7 | 1 | 0.346 0.686 0.505 | 12 | 9.616 | +2.384 | 14.98 | 1.53 |
| Ce8 | 1 | 0.346 0.184 0.504 | 12 | 9.616 | +2.384 | 15.14 | 1.53 |
| Ce9 | 1 | 0.068 0.400 0.334 | 12 | 9.637 | +2.363 | 15.80 | 1.56 |
| Ce10 | 1 | 0.639 0.965 0.675 | 12 | 9.624 | +2.376 | 15.02 | 1.53 |
| Ce11 | 1 | 0.139 0.472 0.675 | 12 | 9.624 | +2.376 | 14.93 | 1.53 |
| Ce12 | 1 | 0.056 0.906 0.336 | 12 | 9.620 | +2.380 | 15.22 | 1.54 |
| Tl1 | 1 | 0.501 0.827 0.074 | 15 | 14.350 | +0.650 | 25.70 | 1.83 |
| Tl2 | 1 | 0.206 0.993 0.913 | 15 | 14.342 | +0.658 | 29.48 | 1.92 |
| Tl3 | 1 | 0.511 0.379 0.102 | 15 | 14.365 | +0.635 | 28.97 | 1.91 |
| Tl4 | 1 | 0.688 0.532 0.917 | 15 | 14.344 | +0.656 | 27.03 | 1.86 |
| Tl5 | 1 | 0.224 0.090 0.151 | 15 | 14.329 | +0.671 | 25.28 | 1.82 |
| Tl6 | 1 | 0.740 0.024 0.939 | 15 | 14.357 | +0.643 | 29.97 | 1.93 |
| Tl7 | 1 | 0.990 0.395 0.081 | 15 | 14.366 | +0.634 | 27.07 | 1.86 |
| Tl8 | 1 | 0.205 0.531 0.926 | 15 | 14.350 | +0.650 | 27.85 | 1.88 |
| Zn1 | 1 | 0.914 0.245 0.786 | 12 | 10.752 | +1.248 | 12.00 | 1.42 |
| Zn2 | 1 | 0.812 0.094 0.184 | 12 | 10.752 | +1.248 | 10.87 | 1.37 |
| Zn3 | 1 | 0.259 0.637 0.204 | 12 | 10.724 | +1.276 | 9.92 | 1.33 |
| Zn4 | 1 | 0.916 0.742 0.803 | 12 | 10.697 | +1.303 | 9.47 | 1.31 |
| Zn5 | 1 | 0.418 0.243 0.785 | 12 | 10.748 | +1.252 | 12.14 | 1.43 |
| Zn6 | 1 | 0.968 0.777 0.055 | 12 | 10.778 | +1.222 | 10.83 | 1.37 |
| Zn7 | 1 | 0.775 0.669 0.201 | 12 | 10.759 | +1.241 | 10.30 | 1.35 |
| Zn8 | 1 | 0.423 0.745 0.801 | 12 | 10.704 | +1.296 | 9.54 | 1.32 |
| O1 | 1 | 0.410 0.484 0.759 | 6 | 7.232 | -1.232 | 12.03 | 1.42 |
| O2 | 1 | 0.658 0.735 0.755 | 6 | 7.234 | -1.234 | 12.22 | 1.43 |
| O3 | 1 | 0.894 0.009 0.081 | 6 | 7.229 | -1.229 | 13.96 | 1.49 |
| O4 | 1 | 0.774 0.910 0.255 | 6 | 7.244 | -1.244 | 12.82 | 1.45 |
| O5 | 1 | 0.008 0.619 0.251 | 6 | 7.252 | -1.252 | 13.24 | 1.47 |
| O6 | 1 | 0.677 0.285 0.222 | 6 | 7.218 | -1.218 | 15.42 | 1.54 |
| O7 | 1 | 0.189 0.659 0.085 | 6 | 7.230 | -1.230 | 13.60 | 1.48 |
| O8 | 1 | 0.912 0.992 0.769 | 6 | 7.241 | -1.241 | 12.33 | 1.43 |
| O9 | 1 | 0.828 0.915 0.423 | 6 | 7.189 | -1.189 | 12.46 | 1.44 |
| O10 | 1 | 0.827 0.419 0.410 | 6 | 7.221 | -1.221 | 13.48 | 1.48 |
| O11 | 1 | 0.618 0.701 0.586 | 6 | 7.194 | -1.194 | 12.42 | 1.44 |
| O12 | 1 | 0.617 0.201 0.581 | 6 | 7.194 | -1.194 | 12.77 | 1.45 |
| O13 | 1 | 0.868 0.452 0.585 | 6 | 7.202 | -1.202 | 12.66 | 1.45 |
| O14 | 1 | 0.369 0.952 0.594 | 6 | 7.203 | -1.203 | 12.62 | 1.44 |
| O15 | 1 | 0.571 0.162 0.403 | 6 | 7.227 | -1.227 | 14.09 | 1.50 |
| O16 | 1 | 0.082 0.671 0.420 | 6 | 7.188 | -1.188 | 12.45 | 1.44 |
| O17 | 1 | 0.158 0.738 0.761 | 6 | 7.238 | -1.238 | 12.08 | 1.42 |
| O18 | 1 | 0.937 0.768 0.926 | 6 | 7.242 | -1.242 | 13.07 | 1.46 |
| O19 | 1 | 0.159 0.237 0.759 | 6 | 7.239 | -1.239 | 12.22 | 1.43 |
| O20 | 1 | 0.408 0.991 0.767 | 6 | 7.240 | -1.240 | 12.53 | 1.44 |
| O21 | 1 | 0.291 0.403 0.247 | 6 | 7.205 | -1.205 | 13.11 | 1.46 |
| O22 | 1 | 0.288 0.879 0.257 | 6 | 7.207 | -1.207 | 13.39 | 1.47 |
| O23 | 1 | 0.550 0.630 0.242 | 6 | 7.237 | -1.237 | 12.31 | 1.43 |
| O24 | 1 | 0.039 0.146 0.258 | 6 | 7.193 | -1.193 | 12.56 | 1.44 |
| O25 | 1 | 0.771 0.622 0.080 | 6 | 7.235 | -1.235 | 12.53 | 1.44 |
| O26 | 1 | 0.657 0.234 0.751 | 6 | 7.235 | -1.235 | 12.20 | 1.43 |
| O27 | 1 | 0.328 0.919 0.425 | 6 | 7.189 | -1.189 | 12.36 | 1.43 |
| O28 | 1 | 0.326 0.416 0.419 | 6 | 7.207 | -1.207 | 12.62 | 1.44 |
| O29 | 1 | 0.117 0.702 0.590 | 6 | 7.198 | -1.198 | 12.45 | 1.44 |
| O30 | 1 | 0.117 0.202 0.590 | 6 | 7.197 | -1.197 | 12.64 | 1.44 |
| O31 | 1 | 0.367 0.453 0.589 | 6 | 7.198 | -1.198 | 12.48 | 1.44 |
| O32 | 1 | 0.868 0.952 0.593 | 6 | 7.202 | -1.202 | 12.73 | 1.45 |
| O33 | 1 | 0.077 0.166 0.422 | 6 | 7.181 | -1.181 | 12.28 | 1.43 |
| O34 | 1 | 0.574 0.668 0.416 | 6 | 7.207 | -1.207 | 12.43 | 1.44 |
| O35 | 1 | 0.907 0.485 0.759 | 6 | 7.235 | -1.235 | 12.21 | 1.43 |
| O36 | 1 | 0.434 0.746 0.924 | 6 | 7.201 | -1.201 | 13.29 | 1.47 |

For an error bar the charges were found again in r²SCAN with lighter settings: 500 eV, a 2×2×1 mesh, a grid of 108×108×240 points and no rVV10.

```
* Integrated atomic properties
# Integrable properties 1 to 4
# Id   cp   ncp   Name  Z   mult     Volume            Pop             Lap          electrons
  1    1    1      O    8   --   8.10174555E+01  9.20920800E+00 -3.30993857E-01  7.23204181E+00
  2    2    2      O    8   --   8.25853208E+01  9.23651114E+00 -5.16791979E-01  7.23669678E+00
  3    3    3      O    8   --   9.43661910E+01  9.21734621E+00  1.00760581E+00  7.23135889E+00
  4    4    4      O    8   --   8.64472631E+01  9.20840518E+00 -4.82641982E-02  7.24346241E+00
  5    5    5      O    8   --   8.95510078E+01  9.29628901E+00  1.70611019E+00  7.25430149E+00
  6    6    6      O    8   --   1.03968493E+02  9.23203465E+00  9.85179745E-04  7.21870371E+00
  7    7    7      O    8   --   9.20914324E+01  9.20493295E+00  1.44775565E+00  7.23388794E+00
  8    8    8      O    8   --   8.30879543E+01  9.20373773E+00 -4.22435970E-01  7.24026520E+00
  9    9    9      O    8   --   8.40472740E+01  9.14840033E+00  6.26933028E-01  7.19077091E+00
  10   10   10     O    8   --   9.09263035E+01  9.17897827E+00 -1.83619395E-02  7.22235710E+00
  11   11   11     O    8   --   8.38987553E+01  9.18323361E+00  2.62798959E+00  7.19537801E+00
  12   12   12     O    8   --   8.62774154E+01  9.14303225E+00  7.46561955E-01  7.19613533E+00
  13   13   13     O    8   --   8.53305794E+01  9.17005221E+00  1.09297188E+01  7.20219788E+00
  14   14   14     O    8   --   8.51846758E+01  9.21802167E+00 -3.67351504E-01  7.20439697E+00
  15   15   15     O    8   --   9.44593469E+01  9.18303015E+00  1.52520289E-01  7.22414444E+00
  16   16   16     O    8   --   8.40452422E+01  9.17222333E+00  2.04403373E+00  7.18896575E+00
  17   17   17     O    8   --   8.15626852E+01  9.22100664E+00 -2.98819441E+00  7.24020973E+00
  18   18   18     O    8   --   8.81545404E+01  9.26480359E+00 -5.02367427E-01  7.24271720E+00
  19   19   19     O    8   --   8.24434850E+01  9.21849966E+00  1.52071999E+01  7.24033369E+00
  20   20   20     O    8   --   8.44401339E+01  9.43989671E+00 -1.43591632E+00  7.23985191E+00
  21   21   21     O    8   --   8.86839888E+01  9.15472440E+00 -7.04875355E-01  7.20687730E+00
  22   22   22     O    8   --   9.06107561E+01  9.29486707E+00  3.17234116E-01  7.20879743E+00
  23   23   23     O    8   --   8.29905310E+01  9.24636961E+00 -4.06442787E-01  7.23802546E+00
  24   24   24     O    8   --   8.48095499E+01  9.21773378E+00  6.42900745E-01  7.19502769E+00
  25   25   25     O    8   --   8.47168902E+01  9.25709380E+00  1.53641331E+00  7.23760804E+00
  26   26   26     O    8   --   8.24082038E+01  9.27655708E+00  5.51593821E-01  7.23698730E+00
  27   27   27     O    8   --   8.33716350E+01  9.17303189E+00  2.05281235E-01  7.18971300E+00
  28   28   28     O    8   --   8.51169925E+01  9.23341191E+00  1.09491299E+00  7.20812292E+00
  29   29   29     O    8   --   8.40191350E+01  9.16860530E+00  1.22431227E+01  7.19982879E+00
  30   30   30     O    8   --   8.53389680E+01  9.16880829E+00 -7.98602969E-01  7.19867653E+00
  31   31   31     O    8   --   8.42057734E+01  9.17987503E+00  1.72410137E+01  7.19953688E+00
  32   32   32     O    8   --   8.58755592E+01  9.20400473E+00  4.28127543E-01  7.20321862E+00
  33   33   33     O    8   --   8.29250338E+01  9.17103144E+00 -2.06490285E-01  7.18302779E+00
  34   34   34     O    8   --   8.38777889E+01  9.38090242E+00 -2.23728095E-01  7.20786475E+00
  35   35   35     O    8   --   8.22486155E+01  9.26663361E+00  1.38500582E+01  7.23506010E+00
  36   36   36     O    8   --   8.97783762E+01  9.17632826E+00  1.52916852E+00  7.20417025E+00
  37   37   37     Zn   30  --   8.04923193E+01  2.72392865E+01  1.12009104E-01  1.07490595E+01
  38   38   38     Zn   30  --   7.32461017E+01  2.81189696E+01 -1.57956833E-01  1.07527518E+01
  39   39   39     Zn   30  --   6.68076909E+01  3.46847456E+01 -1.34826872E+00  1.07224303E+01
  40   40   40     Zn   30  --   6.38605623E+01  2.85836329E+01 -3.03419854E-01  1.06969196E+01
  41   41   41     Zn   30  --   8.13664698E+01  2.77740550E+01 -2.34475813E-02  1.07446719E+01
  42   42   42     Zn   30  --   7.27407756E+01  2.79590239E+01  1.46696189E-01  1.07748635E+01
  43   43   43     Zn   30  --   6.97216708E+01  2.77205245E+01  2.67123535E-01  1.07610730E+01
  44   44   44     Zn   30  --   6.43191923E+01  2.73217807E+01 -9.86140632E-02  1.07032945E+01
  45   45   45     Ce   58  --   1.01964910E+02  5.79243249E+01 -1.60635158E+00  9.61302870E+00
  46   46   46     Ce   58  --   1.03397915E+02  5.32692031E+01  8.94551110E-02  9.61370482E+00
  47   47   47     Ce   58  --   1.06408120E+02  5.38982654E+01 -6.47059543E-01  9.63703754E+00
  48   48   48     Ce   58  --   1.00746476E+02  5.32459071E+01 -1.10046961E-01  9.62893373E+00
  49   49   49     Ce   58  --   1.00298989E+02  8.15924490E+01 -8.06084313E+00  9.62223226E+00
  50   50   50     Ce   58  --   1.07573963E+02  5.88875005E+01 -3.38121856E-02  9.63587134E+00
  51   51   51     Ce   58  --   1.01126253E+02  5.42341628E+01  8.10694216E-01  9.61403062E+00
  52   52   52     Ce   58  --   1.02195823E+02  5.46178295E+01 -4.65188415E-01  9.61395559E+00
  53   53   53     Ce   58  --   1.06422275E+02  5.47392601E+01  4.11707851E-01  9.63305332E+00
  54   54   54     Ce   58  --   1.01384259E+02  6.32448841E+01  7.29902883E-01  9.62270091E+00
  55   55   55     Ce   58  --   1.00840531E+02  3.19549615E+02 -5.75983547E+01  9.62209549E+00
  56   56   56     Ce   58  --   1.02713394E+02  5.55355255E+01 -1.79783205E+00  9.61776940E+00
  57   57   57     Tl   81  --   1.73737725E+02  7.86679478E+01 -2.93759510E+00  1.43498571E+01
  58   58   58     Tl   81  --   1.99230952E+02  8.35595930E+01 -6.02487183E+00  1.43412224E+01
  59   59   59     Tl   81  --   1.95457465E+02  7.79136078E+01  9.02600303E-01  1.43632340E+01
  60   60   60     Tl   81  --   1.82913936E+02  7.44208149E+01 -1.77607349E+00  1.43445583E+01
  61   61   61     Tl   81  --   1.70071908E+02  7.98083107E+01 -5.67859786E-01  1.43258784E+01
  62   62   62     Tl   81  --   2.02285841E+02  7.56010823E+01  1.19640260E+00  1.43545847E+01
  63   63   63     Tl   81  --   1.81944150E+02  7.52854713E+01 -1.12428039E+01  1.43596716E+01
  64   64   64     Tl   81  --   1.88496566E+02  7.97163366E+01  1.29673840E+01  1.43507983E+01
------------------------------------------------------------------------------------------------
  Sum                            6.40662959E+03  2.14703373E+03 -2.52100563E-10  5.76000003E+02
```

critic2 took 9.2 s, reading the grids included, with 16 threads (AMD EPYC).

Then they were found with those settings in the hybrid HSE06.

```
       N       E                     dE             d eps       ncg     rms          rms(c)
DAV:   1    -0.526305161624E+03   -0.52631E+03   -0.98192E+00  5320   0.406E+01    0.316E+01
DAV:   2    -0.524782850942E+03    0.15223E+01   -0.49254E+00  4728   0.860E+00    0.362E+01
DAV:   3    -0.524741992264E+03    0.40859E-01   -0.17151E+00  4816   0.538E+00    0.463E+01
DAV:   4    -0.524794135530E+03   -0.52143E-01   -0.46670E-01  5184   0.251E+00    0.497E+01
DAV:   5    -0.524734912790E+03    0.59223E-01   -0.22535E-01  4728   0.177E+00    0.384E+01
DAV:   6    -0.524752533139E+03   -0.17620E-01   -0.13666E-01  5136   0.915E-01    0.261E+01
DAV:   7    -0.524750014403E+03    0.25187E-02   -0.10809E-02  2808   0.527E-01    0.196E+01
DAV:   8    -0.524750202510E+03   -0.18811E-03   -0.37051E-03  2776   0.266E-01    0.150E+01
DAV:   9    -0.524750635544E+03   -0.43303E-03   -0.43008E-03  2168   0.215E-01    0.118E+01
DAV:  10    -0.524750592864E+03    0.42680E-04   -0.90779E-04  1632   0.167E-01    0.903E+00
DAV:  11    -0.524750641737E+03   -0.48872E-04   -0.59280E-04  1632   0.149E-01    0.685E+00
DAV:  12    -0.524750685893E+03   -0.44156E-04   -0.50549E-04  1632   0.117E-01    0.519E+00
DAV:  13    -0.524750722438E+03   -0.36545E-04   -0.38646E-04  1632   0.115E-01    0.393E+00
DAV:  14    -0.524750755182E+03   -0.32744E-04   -0.31395E-04  1632   0.106E-01
   1 F= -.52475076E+03 E0= -.52475076E+03  d E =-.131999E-36
```

```
* Integrated atomic properties
# Integrable properties 1 to 4
# Id   cp   ncp   Name  Z   mult     Volume            Pop             Lap          electrons
  1    1    1      O    8   --   8.18951980E+01  9.25114160E+00 -1.37259433E-01  7.27364853E+00
  2    2    2      O    8   --   8.33928323E+01  9.27597084E+00 -4.45957033E-01  7.27588640E+00
  3    3    3      O    8   --   9.54691623E+01  9.24862973E+00  9.36663425E-01  7.26168874E+00
  4    4    4      O    8   --   8.72732177E+01  9.24586754E+00 -3.20706402E-01  7.28084102E+00
  5    5    5      O    8   --   9.05262897E+01  9.33520598E+00  1.46669623E+00  7.29298673E+00
  6    6    6      O    8   --   1.05076232E+02  9.27052316E+00  2.83614772E-01  7.25675812E+00
  7    7    7      O    8   --   9.31845526E+01  9.23650368E+00  1.32260007E+00  7.26447013E+00
  8    8    8      O    8   --   8.40461879E+01  9.24655631E+00 -4.22174620E-01  7.28274883E+00
  9    9    9      O    8   --   8.48247002E+01  9.20525125E+00  5.02399917E-01  7.24733842E+00
  10   10   10     O    8   --   9.18300176E+01  9.23570142E+00  2.34937354E-03  7.27904022E+00
  11   11   11     O    8   --   8.46993128E+01  9.24008483E+00  2.38001427E+00  7.25221877E+00
  12   12   12     O    8   --   8.71231998E+01  9.19949172E+00  6.11694963E-01  7.25260281E+00
  13   13   13     O    8   --   8.61440110E+01  9.22637760E+00  1.17499258E+01  7.25851331E+00
  14   14   14     O    8   --   8.60022619E+01  9.27411409E+00 -3.44713906E-01  7.26048655E+00
  15   15   15     O    8   --   9.53966416E+01  9.23913549E+00  2.43076887E-01  7.28020365E+00
  16   16   16     O    8   --   8.48320682E+01  9.22988089E+00  1.95643206E+00  7.24639598E+00
  17   17   17     O    8   --   8.24183819E+01  9.26217593E+00 -3.96289169E+00  7.28104300E+00
  18   18   18     O    8   --   8.92265554E+01  9.29580041E+00 -5.35407647E-01  7.27288728E+00
  19   19   19     O    8   --   8.33417818E+01  9.26030731E+00  1.68108603E+01  7.28179659E+00
  20   20   20     O    8   --   8.53852531E+01  9.48193202E+00 -1.43516827E+00  7.28163857E+00
  21   21   21     O    8   --   8.96733666E+01  9.20227631E+00 -1.24986282E+00  7.25402191E+00
  22   22   22     O    8   --   9.15855930E+01  9.33751522E+00  3.37103279E-01  7.25124261E+00
  23   23   23     O    8   --   8.39415600E+01  9.29024576E+00 -5.71769449E-01  7.28151341E+00
  24   24   24     O    8   --   8.56010990E+01  9.26046799E+00  6.62173810E-01  7.23752826E+00
  25   25   25     O    8   --   8.57444297E+01  9.28790172E+00  1.48574624E+00  7.26757860E+00
  26   26   26     O    8   --   8.32306535E+01  9.31731545E+00  3.44829285E-01  7.27748609E+00
  27   27   27     O    8   --   8.41352825E+01  9.23048643E+00  3.14623894E-01  7.24692103E+00
  28   28   28     O    8   --   8.58623811E+01  9.28828163E+00  8.66026339E-01  7.26291117E+00
  29   29   29     O    8   --   8.48126561E+01  9.22485608E+00  1.56982416E+01  7.25607770E+00
  30   30   30     O    8   --   8.61911153E+01  9.22660233E+00 -1.04362066E+00  7.25647248E+00
  31   31   31     O    8   --   8.50214914E+01  9.23655402E+00  2.11635766E+01  7.25618004E+00
  32   32   32     O    8   --   8.67005261E+01  9.26047870E+00  1.90123255E-01  7.25969611E+00
  33   33   33     O    8   --   8.36596177E+01  9.22748376E+00 -1.07565988E-01  7.23931373E+00
  34   34   34     O    8   --   8.46031509E+01  9.43426716E+00 -3.55503160E-02  7.26120654E+00
  35   35   35     O    8   --   8.31294621E+01  9.30809488E+00  1.26744997E+01  7.27627319E+00
  36   36   36     O    8   --   9.09468984E+01  9.21196836E+00  1.52981806E+00  7.23887561E+00
  37   37   37     Zn   30  --   7.85455557E+01  2.72192943E+01  9.94369868E-02  1.07294451E+01
  38   38   38     Zn   30  --   7.21079686E+01  2.81120635E+01 -6.08496886E-02  1.07460137E+01
  39   39   39     Zn   30  --   6.58544507E+01  3.46738255E+01 -1.19786375E+00  1.07118655E+01
  40   40   40     Zn   30  --   6.29870763E+01  2.85749586E+01 -3.31090473E-01  1.06883478E+01
  41   41   41     Zn   30  --   7.93789944E+01  2.77544997E+01 -1.40465857E-02  1.07255530E+01
  42   42   42     Zn   30  --   7.16493973E+01  2.79457864E+01  2.23406400E-01  1.07614215E+01
  43   43   43     Zn   30  --   6.86775255E+01  2.77120341E+01  9.58096239E-02  1.07528706E+01
  44   44   44     Zn   30  --   6.34394734E+01  2.73141755E+01 -1.26287532E-01  1.06958416E+01
  45   45   45     Ce   58  --   1.00354777E+02  5.78073510E+01 -1.30551385E+00  9.49660959E+00
  46   46   46     Ce   58  --   1.01762720E+02  5.31515963E+01  1.12922446E-01  9.49710146E+00
  47   47   47     Ce   58  --   1.04765092E+02  5.37860558E+01 -2.55333583E-02  9.52522650E+00
  48   48   48     Ce   58  --   9.92595591E+01  5.31283189E+01  1.84747246E-02  9.51207387E+00
  49   49   49     Ce   58  --   9.87982794E+01  8.14758973E+01 -8.42066255E+00  9.50558766E+00
  50   50   50     Ce   58  --   1.05843969E+02  5.87721252E+01 -8.78511588E-02  9.52038296E+00
  51   51   51     Ce   58  --   9.95366455E+01  5.41172630E+01  5.70427048E-01  9.49794720E+00
  52   52   52     Ce   58  --   1.00579931E+02  5.45008688E+01 -4.27654785E-01  9.49768255E+00
  53   53   53     Ce   58  --   1.04760756E+02  5.46239760E+01  1.62188350E+00  9.51815351E+00
  54   54   54     Ce   58  --   9.98745614E+01  6.31280970E+01  1.21176815E+00  9.50602968E+00
  55   55   55     Ce   58  --   9.93399575E+01  3.19437479E+02 -6.44219923E+01  9.50522221E+00
  56   56   56     Ce   58  --   1.01153385E+02  5.54170620E+01 -1.74858309E+00  9.49932555E+00
  57   57   57     Tl   81  --   1.73238154E+02  7.86438052E+01 -2.91250014E+00  1.43254243E+01
  58   58   58     Tl   81  --   1.98648485E+02  8.35312452E+01 -6.27853486E+00  1.43130420E+01
  59   59   59     Tl   81  --   1.94906745E+02  7.78895837E+01  3.11153741E-02  1.43391544E+01
  60   60   60     Tl   81  --   1.82684717E+02  7.43962212E+01 -1.12053826E+00  1.43199161E+01
  61   61   61     Tl   81  --   1.69759610E+02  7.97932829E+01 -4.71355096E-01  1.43107834E+01
  62   62   62     Tl   81  --   2.02098564E+02  7.55774072E+01  9.23959412E-01  1.43307248E+01
  63   63   63     Tl   81  --   1.81364908E+02  7.52610530E+01 -1.02298087E+01  1.43350064E+01
  64   64   64     Tl   81  --   1.88331184E+02  7.96924304E+01  1.13510206E+01  1.43267574E+01
------------------------------------------------------------------------------------------------
  Sum                            6.40662959E+03  2.14704320E+03  7.44293516E-11  5.76000003E+02
```

The error bar is the root of the sum of the squares of the two changes in each element's mean. It covers the settings and the choice between these two functionals, and not the choice of how to divide space. The runs have the same k-points, so it doesn't cover those either.

| Element | First run (e) | Lighter settings (e) | HSE06 (e) | ± |
| --- | --- | --- | --- | --- |
| Ce | +2.375 | +2.377 | +2.493 | 0.116 |
| Tl | +0.650 | +0.651 | +0.675 | 0.024 |
| Zn | +1.261 | +1.262 | +1.274 | 0.012 |
| O | -1.216 | -1.218 | -1.264 | 0.047 |

Hirshfeld's rule divides space otherwise. It shares the density at each point among the atoms in proportion to their free, neutral densities, and usually gives smaller charges. Here it was applied to the smooth valence density of the first run.

```
* Integrated atomic properties
# Integrable properties 1 to 4
# Id   cp   ncp   Name  Z   mult     Volume            Pop             Lap          electrons
  1    1    1      O    8   --   5.16205249E+01  8.33820838E+00 -2.40394847E+00  6.34649148E+00
  2    2    2      O    8   --   5.12861353E+01  8.36791910E+00 -2.44110733E+00  6.34296137E+00
  3    3    3      O    8   --   5.90716104E+01  8.37769845E+00 -1.96965936E+00  6.39595561E+00
  4    4    4      O    8   --   5.17700525E+01  8.44368148E+00 -2.43259952E+00  6.33925071E+00
  5    5    5      O    8   --   5.33512116E+01  8.39705841E+00 -2.42714782E+00  6.34729269E+00
  6    6    6      O    8   --   5.92982515E+01  8.37959382E+00 -2.25031295E+00  6.36328653E+00
  7    7    7      O    8   --   5.83294471E+01  8.45114664E+00 -2.03293329E+00  6.39214581E+00
  8    8    8      O    8   --   5.26486210E+01  8.33707102E+00 -2.37685991E+00  6.35040789E+00
  9    9    9      O    8   --   5.09851994E+01  8.33300237E+00 -2.70275928E+00  6.32031791E+00
  10   10   10     O    8   --   5.32016840E+01  8.33544510E+00 -2.71210025E+00  6.33117612E+00
  11   11   11     O    8   --   5.08488070E+01  8.35435703E+00 -2.70815475E+00  6.32241280E+00
  12   12   12     O    8   --   5.18392241E+01  8.38568327E+00 -2.69787486E+00  6.32263780E+00
  13   13   13     O    8   --   5.13687678E+01  8.45637121E+00 -2.71928267E+00  6.32436936E+00
  14   14   14     O    8   --   5.14392443E+01  8.31594809E+00 -2.70362899E+00  6.32586575E+00
  15   15   15     O    8   --   5.40058932E+01  8.34758868E+00 -2.70412473E+00  6.33187818E+00
  16   16   16     O    8   --   5.11498948E+01  8.28867471E+00 -2.68922968E+00  6.32102328E+00
  17   17   17     O    8   --   5.13702252E+01  8.34854416E+00 -2.44223180E+00  6.34761600E+00
  18   18   18     O    8   --   5.62481795E+01  8.40597465E+00 -2.10505112E+00  6.38829091E+00
  19   19   19     O    8   --   5.22552619E+01  8.36605907E+00 -2.36711352E+00  6.35134332E+00
  20   20   20     O    8   --   5.29769944E+01  8.35535147E+00 -2.37617854E+00  6.34915539E+00
  21   21   21     O    8   --   5.49789960E+01  8.35543905E+00 -2.38296521E+00  6.36213190E+00
  22   22   22     O    8   --   5.42896002E+01  8.33839359E+00 -2.41142358E+00  6.35278635E+00
  23   23   23     O    8   --   5.21364821E+01  8.32416448E+00 -2.41331883E+00  6.34920015E+00
  24   24   24     O    8   --   5.23208048E+01  8.35604372E+00 -2.41836824E+00  6.34743779E+00
  25   25   25     O    8   --   5.51560147E+01  8.37370413E+00 -2.08420694E+00  6.38875532E+00
  26   26   26     O    8   --   5.17109243E+01  8.35359596E+00 -2.39376640E+00  6.34658187E+00
  27   27   27     O    8   --   5.07410732E+01  8.32257058E+00 -2.69957627E+00  6.32038086E+00
  28   28   28     O    8   --   5.11182707E+01  8.32664654E+00 -2.72010466E+00  6.32607777E+00
  29   29   29     O    8   --   5.08854220E+01  8.36839529E+00 -2.71241639E+00  6.32388489E+00
  30   30   30     O    8   --   5.17092448E+01  8.36650751E+00 -2.68941201E+00  6.32497957E+00
  31   31   31     O    8   --   5.10113049E+01  8.38197457E+00 -2.71016327E+00  6.32400219E+00
  32   32   32     O    8   --   5.17618925E+01  8.39093375E+00 -2.70315584E+00  6.32561736E+00
  33   33   33     O    8   --   5.05715125E+01  8.39189797E+00 -2.70304054E+00  6.31803366E+00
  34   34   34     O    8   --   5.06760406E+01  8.30745728E+00 -2.72421642E+00  6.32586883E+00
  35   35   35     O    8   --   5.18958498E+01  8.38785396E+00 -2.40552950E+00  6.34645463E+00
  36   36   36     O    8   --   5.82884299E+01  8.37527302E+00 -2.04885538E+00  6.40061577E+00
  37   37   37     Zn   30  --   1.09109475E+02  3.16236091E+01  1.21099549E+00  1.15467431E+01
  38   38   38     Zn   30  --   1.07857841E+02  2.90896929E+01  1.54611446E+00  1.16283085E+01
  39   39   39     Zn   30  --   9.68125827E+01  3.06796370E+01  1.54882744E+00  1.15935214E+01
  40   40   40     Zn   30  --   9.36361951E+01  2.94790085E+01  1.65425377E+00  1.16027435E+01
  41   41   41     Zn   30  --   1.10520234E+02  2.91204465E+01  1.24755507E+00  1.15423978E+01
  42   42   42     Zn   30  --   1.04808092E+02  3.16455669E+01  1.78452305E+00  1.16761267E+01
  43   43   43     Zn   30  --   9.78246893E+01  2.87840883E+01  1.42840816E+00  1.16135643E+01
  44   44   44     Zn   30  --   9.39399144E+01  2.93450690E+01  1.63521245E+00  1.16055289E+01
  45   45   45     Ce   58  --   1.70361815E+02  5.60834867E+01  5.45421496E+00  1.13736875E+01
  46   46   46     Ce   58  --   1.72816675E+02  5.50779083E+01  5.43018178E+00  1.13677061E+01
  47   47   47     Ce   58  --   1.85307576E+02  5.56343535E+01  5.66922704E+00  1.14485785E+01
  48   48   48     Ce   58  --   1.68337925E+02  5.53177982E+01  5.98871360E+00  1.14790524E+01
  49   49   49     Ce   58  --   1.68182546E+02  5.59984137E+01  5.98854125E+00  1.14685641E+01
  50   50   50     Ce   58  --   1.85029939E+02  7.07318547E+01  5.63299991E+00  1.14266403E+01
  51   51   51     Ce   58  --   1.68650117E+02  5.54674029E+01  5.47227577E+00  1.13785279E+01
  52   52   52     Ce   58  --   1.71199136E+02  5.55996063E+01  5.45291177E+00  1.13751226E+01
  53   53   53     Ce   58  --   1.82117924E+02  5.57173087E+01  5.70067042E+00  1.14392087E+01
  54   54   54     Ce   58  --   1.71585422E+02  5.60104381E+01  5.96573740E+00  1.14657384E+01
  55   55   55     Ce   58  --   1.69344785E+02  5.67142262E+01  5.98479944E+00  1.14685221E+01
  56   56   56     Ce   58  --   1.74547123E+02  5.58625850E+01  5.86168140E+00  1.14309675E+01
  57   57   57     Tl   81  --   1.89203118E+02  1.40691705E+02  1.16614911E+00  1.47293952E+01
  58   58   58     Tl   81  --   2.10778890E+02  7.64009345E+01  1.01394742E+00  1.46704844E+01
  59   59   59     Tl   81  --   2.07759612E+02  7.45581671E+01  9.85088605E-01  1.47050500E+01
  60   60   60     Tl   81  --   1.95877213E+02  7.69716878E+01  1.18297649E+00  1.47121737E+01
  61   61   61     Tl   81  --   1.85007268E+02  8.07060113E+01  1.12805204E+00  1.47090592E+01
  62   62   62     Tl   81  --   2.14928538E+02  7.47442228E+01  1.11131510E+00  1.47119170E+01
  63   63   63     Tl   81  --   1.95749493E+02  8.18831636E+01  1.05863977E+00  1.47105209E+01
  64   64   64     Tl   81  --   2.01018353E+02  7.98660874E+01  1.17880514E+00  1.47234633E+01
------------------------------------------------------------------------------------------------
  Sum                            6.40662959E+03  1.91091071E+03 -1.34406219E-09  5.76000001E+02
```

critic2 took 25.7 s, reading the grids included, with 16 threads (AMD EPYC).

| Element | Valence | Mean N | Hirshfeld charge (e) | Bader charge (e) |
| --- | --- | --- | --- | --- |
| Ce | 12 | 11.427 | +0.573 | +2.375 |
| Tl | 15 | 14.709 | +0.291 | +0.650 |
| Zn | 12 | 11.601 | +0.399 | +1.261 |
| O | 6 | 6.344 | -0.344 | -1.216 |

The nominal charges are oxidation states that were assumed with the composition, and not calculated, so they need not be this structure's. Against them the mean Bader charges are Ce +2.38 for +4 (59%), Tl +0.65 for +1 (65%), Zn +1.26 for +2 (63%) and O -1.22 for -2 (61%).

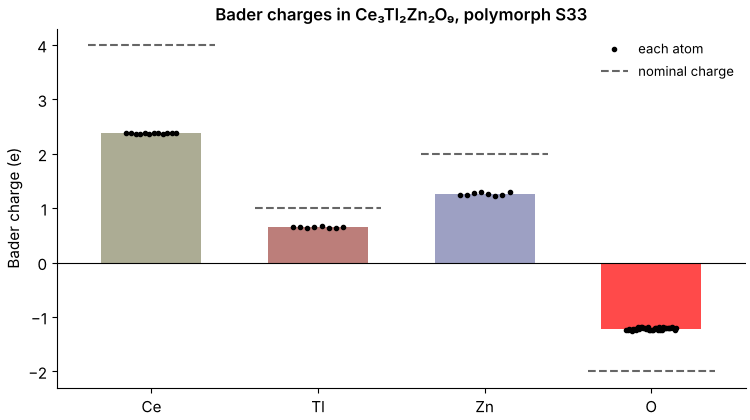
The Bader charge of each atom (dots) and each element's mean (bars), with the assumed nominal charges (dashed).

Neighbours are pairs with no third atom in the sphere that they span, and within 1.2 times either atom's nearest distance, with each distance scaled by the two covalent radii. A contact with under a fifth of the density of the densest one between the same elements is left out, as is one whose line dips twice. Along each pair's straight line the density of all electrons was interpolated, and its least value found. That lies close to the bond critical point of an unbent bond. It is low where closed shells touch, and higher where electrons are shared. Its place divides the distance into two radii.

| Pair | Distance (Å) | In the cell | Least density (e/Å³) | First radius (Å) | Second radius (Å) |
| --- | --- | --- | --- | --- | --- |
| Zn2–O6 | 1.904 | 1 | 0.698 | 0.93 | 0.97 |
| Zn2–O3 | 1.904 | 1 | 0.706 | 0.93 | 0.97 |
| Zn6–O3 | 1.919 | 1 | 0.681 | 0.94 | 0.98 |
| Zn7–O5 | 1.931 | 1 | 0.653 | 0.95 | 0.98 |
| Zn7–O25 | 1.933 | 1 | 0.663 | 0.95 | 0.99 |
| Zn7–O23 | 1.949 | 1 | 0.630 | 0.96 | 0.99 |
| Zn3–O7 | 1.952 | 1 | 0.631 | 0.96 | 1.00 |
| Zn8–O36 | 1.952 | 1 | 0.628 | 0.96 | 1.00 |
| Zn4–O18 | 1.961 | 1 | 0.607 | 0.96 | 1.00 |
| Zn2–O4 | 1.963 | 1 | 0.597 | 0.96 | 1.00 |
| Zn5–O20 | 1.964 | 1 | 0.609 | 0.96 | 1.00 |
| Zn6–O7 | 1.965 | 1 | 0.616 | 0.96 | 1.00 |
| Zn1–O35 | 1.966 | 1 | 0.605 | 0.96 | 1.00 |
| Zn1–O8 | 1.966 | 1 | 0.608 | 0.96 | 1.00 |
| Zn5–O1 | 1.969 | 1 | 0.602 | 0.96 | 1.00 |
| Zn1–O19 | 1.978 | 1 | 0.584 | 0.97 | 1.01 |
| Zn5–O26 | 1.979 | 1 | 0.582 | 0.97 | 1.01 |
| Zn5–O19 | 1.981 | 1 | 0.580 | 0.97 | 1.01 |
| Zn1–O26 | 1.985 | 1 | 0.573 | 0.97 | 1.01 |
| Zn7–O4 | 1.990 | 1 | 0.570 | 0.98 | 1.01 |
| Zn3–O22 | 1.993 | 1 | 0.565 | 0.98 | 1.02 |
| Zn2–O24 | 2.009 | 1 | 0.539 | 0.98 | 1.02 |
| Zn3–O21 | 2.018 | 1 | 0.536 | 0.99 | 1.03 |
| Zn8–O2 | 2.024 | 1 | 0.521 | 0.99 | 1.03 |
| Zn6–O18 | 2.033 | 1 | 0.508 | 1.00 | 1.04 |
| Zn4–O2 | 2.036 | 1 | 0.506 | 1.00 | 1.04 |
| Zn6–O25 | 2.042 | 1 | 0.515 | 1.00 | 1.04 |
| Zn4–O17 | 2.044 | 1 | 0.498 | 1.00 | 1.04 |
| Zn8–O20 | 2.050 | 1 | 0.489 | 1.00 | 1.05 |
| Zn4–O35 | 2.065 | 1 | 0.472 | 1.01 | 1.05 |
| Zn8–O17 | 2.067 | 1 | 0.473 | 1.01 | 1.05 |
| Zn4–O8 | 2.075 | 1 | 0.462 | 1.02 | 1.06 |
| Zn8–O1 | 2.075 | 1 | 0.462 | 1.02 | 1.06 |
| Zn3–O5 | 2.155 | 1 | 0.388 | 1.06 | 1.10 |
| Zn3–O23 | 2.252 | 1 | 0.308 | 1.10 | 1.15 |
| Ce3–O6 | 2.212 | 1 | 0.643 | 1.22 | 1.00 |
| Ce9–O24 | 2.218 | 1 | 0.652 | 1.20 | 1.02 |
| Ce6–O34 | 2.250 | 1 | 0.598 | 1.24 | 1.01 |
| Ce6–O4 | 2.264 | 1 | 0.588 | 1.22 | 1.04 |
| Ce3–O21 | 2.274 | 1 | 0.580 | 1.23 | 1.05 |
| Ce9–O28 | 2.274 | 1 | 0.567 | 1.23 | 1.05 |
| Ce6–O22 | 2.275 | 1 | 0.571 | 1.23 | 1.05 |
| Ce6–O15 | 2.276 | 1 | 0.565 | 1.23 | 1.05 |
| Ce2–O12 | 2.282 | 1 | 0.563 | 1.26 | 1.03 |
| Ce8–O12 | 2.283 | 1 | 0.559 | 1.26 | 1.03 |
| Ce9–O5 | 2.283 | 1 | 0.565 | 1.23 | 1.05 |
| Ce2–O33 | 2.294 | 1 | 0.546 | 1.26 | 1.03 |
| Ce12–O22 | 2.295 | 1 | 0.552 | 1.24 | 1.06 |
| Ce10–O2 | 2.302 | 1 | 0.545 | 1.24 | 1.06 |
| Ce7–O16 | 2.305 | 1 | 0.534 | 1.27 | 1.04 |
| Ce10–O26 | 2.313 | 1 | 0.533 | 1.25 | 1.06 |
| Ce10–O14 | 2.313 | 1 | 0.521 | 1.25 | 1.06 |
| Ce1–O9 | 2.314 | 1 | 0.521 | 1.27 | 1.04 |
| Ce8–O33 | 2.314 | 1 | 0.520 | 1.27 | 1.04 |
| Ce8–O27 | 2.314 | 1 | 0.520 | 1.27 | 1.04 |
| Ce10–O32 | 2.315 | 1 | 0.519 | 1.25 | 1.06 |
| Ce5–O31 | 2.319 | 1 | 0.513 | 1.28 | 1.04 |
| Ce4–O32 | 2.325 | 1 | 0.508 | 1.26 | 1.07 |
| Ce4–O14 | 2.326 | 1 | 0.505 | 1.26 | 1.07 |
| Ce7–O11 | 2.326 | 1 | 0.505 | 1.28 | 1.05 |
| Ce3–O34 | 2.329 | 1 | 0.498 | 1.28 | 1.05 |
| Ce9–O10 | 2.329 | 1 | 0.498 | 1.26 | 1.07 |
| Ce7–O29 | 2.330 | 1 | 0.501 | 1.28 | 1.05 |
| Ce12–O33 | 2.331 | 1 | 0.498 | 1.26 | 1.07 |
| Ce7–O27 | 2.332 | 1 | 0.499 | 1.26 | 1.07 |
| Ce1–O11 | 2.333 | 1 | 0.497 | 1.26 | 1.07 |
| Ce1–O29 | 2.334 | 1 | 0.496 | 1.26 | 1.07 |
| Ce9–O21 | 2.334 | 1 | 0.508 | 1.28 | 1.05 |
| Ce5–O2 | 2.335 | 1 | 0.507 | 1.26 | 1.07 |
| Ce1–O13 | 2.337 | 1 | 0.494 | 1.29 | 1.05 |
| Ce1–O16 | 2.338 | 1 | 0.492 | 1.29 | 1.05 |
| Ce3–O10 | 2.342 | 1 | 0.485 | 1.26 | 1.08 |
| Ce3–O15 | 2.343 | 1 | 0.481 | 1.27 | 1.08 |
| Ce3–O23 | 2.343 | 1 | 0.498 | 1.27 | 1.08 |
| Ce11–O35 | 2.344 | 1 | 0.497 | 1.27 | 1.08 |
| Ce2–O9 | 2.345 | 1 | 0.482 | 1.27 | 1.08 |
| Ce11–O31 | 2.345 | 1 | 0.483 | 1.27 | 1.08 |
| Ce8–O30 | 2.346 | 1 | 0.485 | 1.27 | 1.08 |
| Ce4–O17 | 2.347 | 1 | 0.494 | 1.27 | 1.08 |
| Ce5–O11 | 2.347 | 1 | 0.481 | 1.29 | 1.06 |
| Ce11–O1 | 2.350 | 1 | 0.492 | 1.27 | 1.08 |
| Ce2–O13 | 2.351 | 1 | 0.477 | 1.27 | 1.08 |
| Ce5–O26 | 2.353 | 1 | 0.487 | 1.27 | 1.08 |
| Ce5–O13 | 2.354 | 1 | 0.473 | 1.27 | 1.08 |
| Ce11–O29 | 2.355 | 1 | 0.471 | 1.27 | 1.08 |
| Ce5–O35 | 2.357 | 1 | 0.484 | 1.27 | 1.08 |
| Ce12–O9 | 2.358 | 1 | 0.470 | 1.27 | 1.08 |
| Ce2–O30 | 2.359 | 1 | 0.472 | 1.27 | 1.09 |
| Ce6–O27 | 2.360 | 1 | 0.470 | 1.30 | 1.06 |
| Ce7–O31 | 2.361 | 1 | 0.466 | 1.27 | 1.09 |
| Ce12–O24 | 2.361 | 1 | 0.473 | 1.27 | 1.09 |
| Ce11–O17 | 2.363 | 1 | 0.475 | 1.28 | 1.09 |
| Ce3–O28 | 2.364 | 1 | 0.462 | 1.30 | 1.06 |
| Ce5–O1 | 2.367 | 1 | 0.474 | 1.28 | 1.09 |
| Ce8–O28 | 2.368 | 1 | 0.457 | 1.28 | 1.09 |
| Ce4–O19 | 2.369 | 1 | 0.472 | 1.28 | 1.09 |
| Ce4–O29 | 2.370 | 1 | 0.455 | 1.28 | 1.09 |
| Ce6–O9 | 2.376 | 1 | 0.451 | 1.31 | 1.07 |
| Ce7–O34 | 2.378 | 1 | 0.445 | 1.28 | 1.09 |
| Ce12–O16 | 2.378 | 1 | 0.449 | 1.28 | 1.09 |
| Ce8–O31 | 2.379 | 1 | 0.446 | 1.28 | 1.09 |
| Ce12–O27 | 2.379 | 1 | 0.447 | 1.28 | 1.09 |
| Ce10–O11 | 2.381 | 1 | 0.445 | 1.29 | 1.10 |
| Ce11–O13 | 2.385 | 1 | 0.440 | 1.29 | 1.10 |
| Ce11–O19 | 2.385 | 1 | 0.456 | 1.29 | 1.10 |
| Ce11–O30 | 2.388 | 1 | 0.440 | 1.29 | 1.10 |
| Ce4–O20 | 2.390 | 1 | 0.452 | 1.29 | 1.10 |
| Ce7–O14 | 2.391 | 1 | 0.434 | 1.29 | 1.10 |
| Ce7–O28 | 2.393 | 1 | 0.431 | 1.29 | 1.10 |
| Ce12–O4 | 2.395 | 1 | 0.438 | 1.29 | 1.10 |
| Ce1–O34 | 2.400 | 1 | 0.422 | 1.30 | 1.10 |
| Ce4–O8 | 2.401 | 1 | 0.440 | 1.30 | 1.10 |
| Ce4–O30 | 2.404 | 1 | 0.422 | 1.30 | 1.11 |
| Ce9–O16 | 2.404 | 1 | 0.422 | 1.30 | 1.11 |
| Ce6–O23 | 2.408 | 1 | 0.432 | 1.30 | 1.11 |
| Ce1–O32 | 2.412 | 1 | 0.415 | 1.30 | 1.11 |
| Ce1–O10 | 2.417 | 1 | 0.411 | 1.31 | 1.11 |
| Ce8–O14 | 2.419 | 1 | 0.406 | 1.31 | 1.11 |
| Ce9–O33 | 2.421 | 1 | 0.403 | 1.31 | 1.11 |
| Ce10–O8 | 2.424 | 1 | 0.416 | 1.31 | 1.12 |
| Ce10–O20 | 2.426 | 1 | 0.415 | 1.31 | 1.12 |
| Ce2–O32 | 2.434 | 1 | 0.393 | 1.31 | 1.12 |
| Ce5–O12 | 2.436 | 1 | 0.390 | 1.32 | 1.12 |
| Ce2–O10 | 2.457 | 1 | 0.373 | 1.33 | 1.13 |
| Ce2–O15 | 2.491 | 1 | 0.345 | 1.35 | 1.15 |
| Ce8–O15 | 2.495 | 1 | 0.344 | 1.35 | 1.15 |
| Ce10–O12 | 2.497 | 1 | 0.338 | 1.35 | 1.15 |
| Ce12–O5 | 2.502 | 1 | 0.344 | 1.35 | 1.15 |
| Tl5–O24 | 2.353 | 1 | 0.397 | 1.25 | 1.11 |
| Tl3–O6 | 2.362 | 1 | 0.397 | 1.25 | 1.11 |
| Tl1–O36 | 2.423 | 1 | 0.340 | 1.28 | 1.14 |
| Tl8–O36 | 2.437 | 1 | 0.344 | 1.29 | 1.15 |
| Tl7–O25 | 2.441 | 1 | 0.341 | 1.29 | 1.15 |
| Tl6–O3 | 2.454 | 1 | 0.325 | 1.30 | 1.15 |
| Tl5–O22 | 2.502 | 1 | 0.285 | 1.33 | 1.18 |
| Tl6–O18 | 2.517 | 1 | 0.290 | 1.33 | 1.18 |
| Tl7–O7 | 2.560 | 1 | 0.271 | 1.36 | 1.20 |
| Tl4–O36 | 2.576 | 1 | 0.257 | 1.37 | 1.21 |
| Tl2–O36 | 2.609 | 1 | 0.241 | 1.38 | 1.23 |
| Tl1–O25 | 2.619 | 1 | 0.236 | 1.39 | 1.23 |
| Tl4–O18 | 2.634 | 1 | 0.230 | 1.40 | 1.24 |
| Tl4–O25 | 2.644 | 1 | 0.215 | 1.40 | 1.24 |
| Tl8–O7 | 2.658 | 1 | 0.213 | 1.41 | 1.25 |
| Tl5–O3 | 2.699 | 1 | 0.202 | 1.43 | 1.27 |
| Tl1–O7 | 2.759 | 1 | 0.178 | 1.46 | 1.30 |
| Tl5–O21 | 2.764 | 1 | 0.168 | 1.46 | 1.30 |
| Tl8–O18 | 2.764 | 1 | 0.177 | 1.46 | 1.30 |
| Tl3–O23 | 2.815 | 1 | 0.157 | 1.49 | 1.32 |
| Tl3–O25 | 2.831 | 1 | 0.156 | 1.50 | 1.33 |
| Tl7–Zn6 | 3.057 | 1 | 0.133 | 1.62 | 1.44 |
| Tl1–Zn7 | 3.106 | 1 | 0.117 | 1.68 | 1.43 |
| Tl2–Zn8 | 3.121 | 1 | 0.108 | 1.65 | 1.47 |
| Tl7–Zn3 | 3.169 | 1 | 0.107 | 1.68 | 1.49 |
| Tl4–Zn8 | 3.176 | 1 | 0.103 | 1.68 | 1.49 |
| Tl2–Zn4 | 3.209 | 1 | 0.092 | 1.70 | 1.51 |
| Tl3–Zn7 | 3.213 | 1 | 0.093 | 1.70 | 1.51 |
| Tl4–Zn4 | 3.232 | 1 | 0.094 | 1.71 | 1.52 |
| Tl3–Zn3 | 3.247 | 1 | 0.083 | 1.72 | 1.53 |
| Tl5–Zn6 | 3.284 | 1 | 0.092 | 1.74 | 1.54 |
| Tl8–Zn4 | 3.343 | 1 | 0.078 | 1.77 | 1.57 |
| Tl7–Zn2 | 3.379 | 1 | 0.074 | 1.82 | 1.55 |
| Tl1–Zn2 | 3.387 | 1 | 0.074 | 1.83 | 1.56 |
| Tl4–Zn5 | 3.450 | 1 | 0.067 | 1.86 | 1.59 |
| Tl4–Zn1 | 3.511 | 1 | 0.061 | 1.90 | 1.62 |
| Tl6–Zn1 | 3.514 | 1 | 0.060 | 1.90 | 1.62 |
| Tl8–Zn5 | 3.552 | 1 | 0.057 | 1.92 | 1.63 |
| Tl8–Zn1 | 3.587 | 1 | 0.056 | 1.94 | 1.65 |
| Tl6–Zn8 | 3.651 | 1 | 0.048 | 1.94 | 1.72 |
| Tl5–Tl7 | 3.199 | 1 | 0.153 | 1.60 | 1.60 |
| Tl1–Tl5 | 3.215 | 1 | 0.158 | 1.61 | 1.61 |
| Tl3–Tl5 | 3.356 | 1 | 0.117 | 1.64 | 1.71 |
| Tl7–Tl8 | 3.395 | 1 | 0.103 | 1.66 | 1.73 |
| Tl1–Tl6 | 3.467 | 1 | 0.084 | 1.73 | 1.73 |
| Tl4–Tl7 | 3.548 | 1 | 0.079 | 1.77 | 1.77 |
| Tl1–Tl3 | 3.575 | 1 | 0.069 | 1.79 | 1.79 |
| Tl2–Tl6 | 3.654 | 1 | 0.062 | 1.86 | 1.79 |
| Tl3–Tl4 | 3.707 | 1 | 0.062 | 1.85 | 1.85 |
| Tl3–Tl7 | 3.732 | 1 | 0.056 | 1.87 | 1.87 |
| Tl3–Tl8 | 3.753 | 1 | 0.061 | 1.91 | 1.84 |
| Tl2–Tl5 | 3.797 | 1 | 0.059 | 1.86 | 1.94 |
| Tl6–Tl7 | 3.866 | 1 | 0.048 | 1.89 | 1.97 |
| Tl4–Tl6 | 4.032 | 1 | 0.046 | 2.02 | 2.02 |
| Ce4–Tl2 | 3.755 | 1 | 0.050 | 1.84 | 1.92 |
| Ce5–Tl4 | 3.898 | 1 | 0.042 | 1.91 | 1.99 |
| Ce11–Tl8 | 3.974 | 1 | 0.037 | 1.95 | 2.03 |

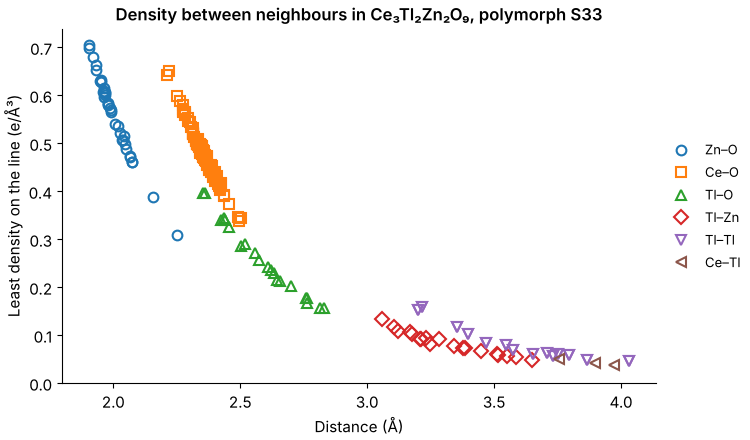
The least electron density on the straight line between each pair of neighbours, against their distance.

This is the density in e/Å³ along the densest contact of each pair of elements, against the share of the way from the first atom to the second.

| Share | Zn–O, 1.90 Å | Ce–O, 2.22 Å | Tl–O, 2.35 Å | Tl–Zn, 3.06 Å | Tl–Tl, 3.22 Å | Ce–Tl, 3.75 Å |
| --- | --- | --- | --- | --- | --- | --- |
| 0.15 | 46 | 49.7 | 38.6 | 17.3 | 15 | 6 |
| 0.20 | 22.5 | 17.4 | 16.2 | 6.93 | 5.66 | 2.43 |
| 0.25 | 9.67 | 6.11 | 8.02 | 2.68 | 2.14 | 1.11 |
| 0.30 | 4.15 | 3.15 | 3.81 | 1.11 | 0.92 | 0.458 |
| 0.35 | 1.94 | 2.04 | 1.85 | 0.521 | 0.459 | 0.187 |
| 0.40 | 1.07 | 1.37 | 0.966 | 0.28 | 0.264 | 0.0881 |
| 0.45 | 0.761 | 0.938 | 0.575 | 0.177 | 0.18 | 0.0566 |
| 0.50 | 0.71 | 0.711 | 0.42 | 0.139 | 0.158 | 0.0504 |
| 0.55 | 0.818 | 0.652 | 0.404 | 0.135 | 0.183 | 0.0606 |
| 0.60 | 1.08 | 0.745 | 0.499 | 0.161 | 0.268 | 0.0943 |
| 0.65 | 1.54 | 1.02 | 0.733 | 0.234 | 0.465 | 0.178 |
| 0.70 | 2.25 | 1.57 | 1.19 | 0.419 | 0.923 | 0.393 |
| 0.75 | 3.32 | 2.49 | 2.01 | 0.974 | 2.14 | 0.99 |
| 0.80 | 4.78 | 3.96 | 3.38 | 3 | 5.65 | 2.9 |
| 0.85 | 6.62 | 5.96 | 5.37 | 11.3 | 15 | 9.3 |

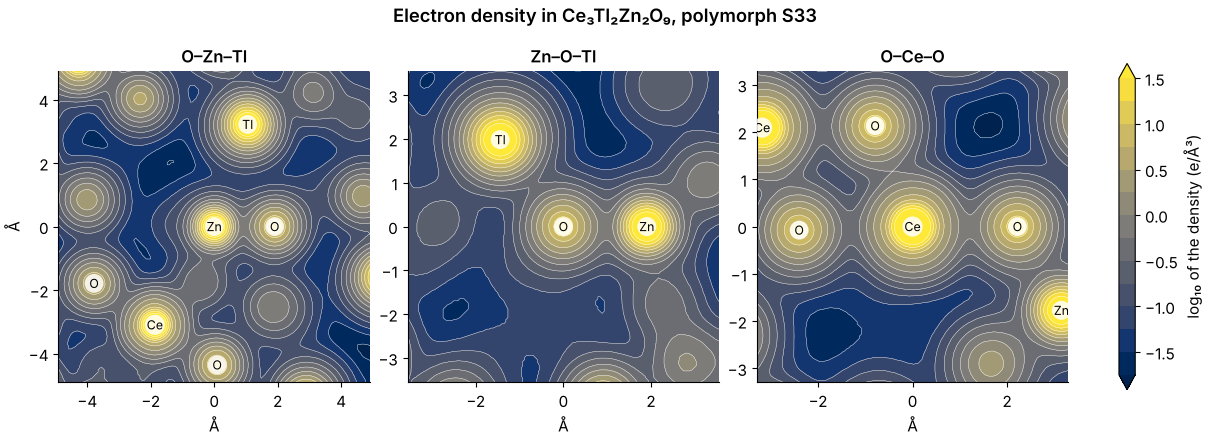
The density of all electrons in planes through O–Zn–Tl, Zn–O–Tl and O–Ce–O, with contours a quarter of a decade apart. Atoms within 0.35 Å of a plane are labelled.

The electron localisation function, ELF, is near 1 where electrons pair, 0.5 in a uniform gas, and near 0 between closed shells. It was found from the smooth valence orbitals on a grid of 48×48×96 points, so it is only qualitative near a nucleus, and means nothing inside the cores. These are its values along the same lines.

| Share | Zn–O | Ce–O | Tl–O | Tl–Zn | Tl–Tl | Ce–Tl |
| --- | --- | --- | --- | --- | --- | --- |
| 0.25 | 0.03 | 0.77 | 0.14 | 0.24 | 0.29 | 0.84 |
| 0.30 | 0.07 | 0.83 | 0.17 | 0.34 | 0.42 | 0.57 |
| 0.35 | 0.13 | 0.81 | 0.26 | 0.33 | 0.41 | 0.17 |
| 0.40 | 0.17 | 0.70 | 0.30 | 0.21 | 0.31 | 0.04 |
| 0.45 | 0.20 | 0.51 | 0.24 | 0.12 | 0.21 | 0.02 |
| 0.50 | 0.28 | 0.33 | 0.16 | 0.09 | 0.17 | 0.02 |
| 0.55 | 0.47 | 0.29 | 0.19 | 0.08 | 0.23 | 0.04 |
| 0.60 | 0.69 | 0.43 | 0.39 | 0.10 | 0.33 | 0.11 |
| 0.65 | 0.81 | 0.66 | 0.65 | 0.11 | 0.41 | 0.23 |
| 0.70 | 0.83 | 0.81 | 0.80 | 0.16 | 0.42 | 0.35 |
| 0.75 | 0.81 | 0.84 | 0.83 | 0.17 | 0.30 | 0.36 |

| Pair | Mean ELF where the density is least |
| --- | --- |
| Zn–O | 0.19 |
| Ce–O | 0.22 |
| Tl–O | 0.12 |
| Tl–Zn | 0.06 |
| Tl–Tl | 0.08 |
| Ce–Tl | 0.02 |

Its maxima above 0.6 that lie over 0.45 Å from every nucleus mark bonding pairs, lone pairs, or the closed outer shell of an anion or a cation. One this close to a heavy atom can lie inside its core. In a void with almost no density the function is unreliable. Those over 0.5 Å beyond the nearest atom's covalent radius aren't listed. This is the highest beside each site.

| Nearest site | ELF | Fractional position | Distance (Å) | Next nearest | Its distance (Å) |
| --- | --- | --- | --- | --- | --- |
| Ce3 | 0.91 | 0.562 0.417 0.375 | 0.71 | O34 | 2.00 |
| Ce9 | 0.91 | 0.125 0.479 0.333 | 0.76 | O5 | 1.94 |
| Ce6 | 0.91 | 0.479 0.833 0.333 | 0.72 | O22 | 1.85 |
| Ce12 | 0.91 | 0.042 0.896 0.292 | 0.71 | O22 | 2.03 |
| Ce10 | 0.91 | 0.708 0.896 0.677 | 0.76 | O2 | 1.93 |
| Ce11 | 0.91 | 0.208 0.542 0.677 | 0.76 | O17 | 2.00 |
| Ce5 | 0.91 | 0.646 0.479 0.719 | 0.76 | O1 | 1.99 |
| Ce2 | 0.90 | 0.917 0.250 0.500 | 0.74 | O33 | 1.92 |
| Ce7 | 0.90 | 0.354 0.688 0.552 | 0.74 | O31 | 1.98 |
| Ce4 | 0.90 | 0.208 0.896 0.677 | 0.78 | O17 | 1.98 |
| Ce8 | 0.90 | 0.354 0.188 0.552 | 0.76 | O30 | 1.98 |
| Ce1 | 0.90 | 0.917 0.750 0.500 | 0.74 | O9 | 1.94 |
| O3 | 0.86 | 0.917 0.062 0.062 | 0.57 | Zn2 | 2.19 |
| O7 | 0.86 | 0.208 0.625 0.052 | 0.60 | Tl8 | 2.08 |
| O25 | 0.85 | 0.729 0.562 0.062 | 0.59 | Zn7 | 2.28 |
| O6 | 0.85 | 0.625 0.250 0.240 | 0.59 | Ce3 | 1.94 |
| O21 | 0.85 | 0.229 0.354 0.240 | 0.60 | Ce9 | 2.06 |
| O23 | 0.85 | 0.542 0.562 0.250 | 0.56 | Ce3 | 1.85 |
| O20 | 0.85 | 0.333 0.979 0.760 | 0.58 | Ce4 | 1.90 |
| O36 | 0.85 | 0.438 0.812 0.948 | 0.62 | Tl1 | 2.01 |
| O5 | 0.85 | 0.021 0.562 0.271 | 0.57 | Ce9 | 1.71 |
| O26 | 0.85 | 0.646 0.292 0.729 | 0.59 | Ce5 | 1.76 |
| O8 | 0.85 | 0.833 0.979 0.760 | 0.61 | Ce10 | 1.90 |
| O2 | 0.85 | 0.646 0.667 0.740 | 0.57 | Ce5 | 1.78 |
| O19 | 0.85 | 0.146 0.167 0.750 | 0.56 | Ce4 | 1.85 |
| O4 | 0.85 | 0.833 0.917 0.281 | 0.58 | Ce12 | 1.84 |
| O22 | 0.85 | 0.229 0.917 0.271 | 0.59 | Ce12 | 1.79 |
| O35 | 0.85 | 0.833 0.500 0.750 | 0.58 | Ce5 | 1.85 |
| O1 | 0.85 | 0.479 0.500 0.750 | 0.58 | Ce5 | 1.85 |
| O17 | 0.85 | 0.146 0.792 0.740 | 0.57 | Ce4 | 1.78 |
| O24 | 0.84 | 0.062 0.083 0.271 | 0.57 | Ce12 | 1.82 |
| O12 | 0.84 | 0.625 0.146 0.604 | 0.60 | Ce10 | 1.90 |
| O15 | 0.84 | 0.521 0.188 0.427 | 0.60 | Ce8 | 1.93 |
| O18 | 0.84 | 0.979 0.833 0.938 | 0.60 | Zn6 | 1.98 |
| O33 | 0.84 | 0.062 0.229 0.406 | 0.59 | Ce9 | 1.86 |
| O28 | 0.84 | 0.396 0.396 0.438 | 0.61 | Ce8 | 2.12 |
| O10 | 0.84 | 0.833 0.479 0.438 | 0.60 | Ce1 | 1.82 |
| O34 | 0.84 | 0.583 0.604 0.438 | 0.63 | Ce3 | 2.18 |
| O13 | 0.84 | 0.938 0.458 0.604 | 0.58 | Ce11 | 1.80 |
| O16 | 0.84 | 0.042 0.708 0.396 | 0.57 | Ce12 | 1.90 |
| O30 | 0.84 | 0.083 0.167 0.615 | 0.59 | Ce4 | 1.95 |
| O32 | 0.84 | 0.896 0.000 0.573 | 0.57 | Ce2 | 1.93 |
| O14 | 0.84 | 0.396 0.000 0.573 | 0.58 | Ce8 | 1.91 |
| O9 | 0.84 | 0.771 0.917 0.396 | 0.58 | Ce6 | 1.82 |
| O11 | 0.84 | 0.625 0.771 0.604 | 0.59 | Ce10 | 1.80 |
| O29 | 0.84 | 0.104 0.771 0.604 | 0.58 | Ce4 | 1.83 |
| O31 | 0.84 | 0.354 0.396 0.562 | 0.59 | Ce8 | 1.81 |
| O27 | 0.84 | 0.312 0.854 0.438 | 0.58 | Ce7 | 1.79 |

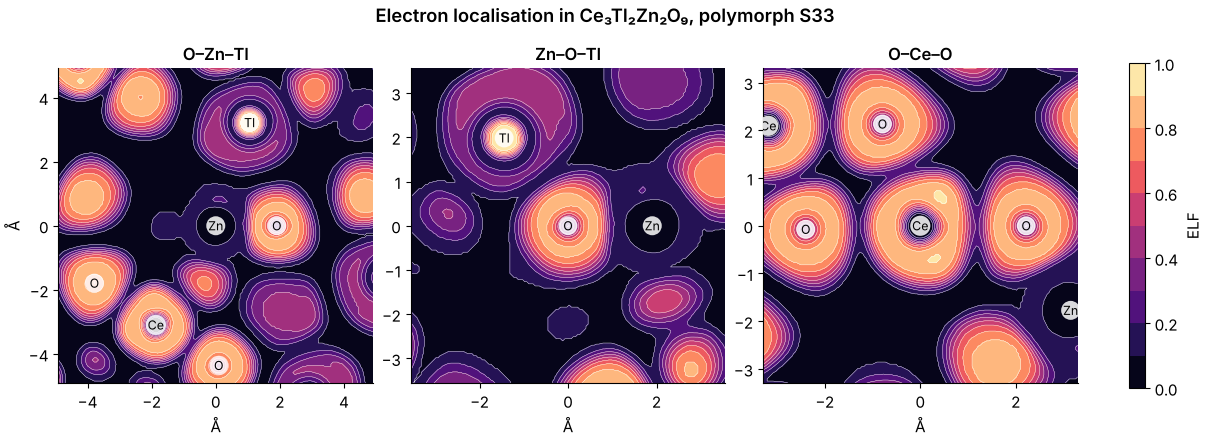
The electron localisation function of the valence electrons in planes through O–Zn–Tl, Zn–O–Tl and O–Ce–O. Atoms within 0.35 Å of a plane are labelled, and values inside their cores mean nothing. Any specks or ragged edges where the density is low are numerical noise.

VASP averages an electron's electrostatic energy in the smooth density over a small sphere round each nucleus. Between atoms of one element, a lower energy tends to bind the core electrons more tightly. It isn't a core level, which also feels exchange and correlation, and the true shape of the atom's own shells inside its sphere. So calculated core levels can split by more or less. These are VASP's values in eV, with the atoms in order of atomic number.

```
 average (electrostatic) potential at core
       1-118.2797       2-118.2972       3-118.0218       4-118.4815       5-118.3726
       6-118.3271       7-118.1590       8-118.2443       9-118.6177      10-118.4352
      11-118.5677      12-118.5337      13-118.5551      14-118.4754      15-118.4232
      16-118.5260      17-118.1981      18-118.2716      19-118.2928      20-118.2367
      21-118.2146      22-118.4537      23-118.2945      24-118.3167      25-118.3016
      26-118.4134      27-118.5589      28-118.5192      29-118.5392      30-118.3862
      31-118.5432      32-118.4428      33-118.6322      34-118.6446      35-118.3294
      36-118.2400      37 -67.8954      38 -67.2483      39 -67.3615      40 -67.1832
      41 -67.8793      42 -67.2320      43 -67.4159      44 -67.1599      45 -88.7128
      46 -88.7571      47 -88.4385      48 -88.4757      49 -88.5133      50 -88.5617
      51 -88.6512      52 -88.6789      53 -88.4915      54 -88.5383      55 -88.5133
      56 -88.6582      57 -53.2693      58 -53.6428      59 -53.5767      60 -53.3507
      61 -53.0766      62 -53.4008      63 -53.5543      64 -53.2877
```

| Site | Energy at the core (eV) | Below the element's mean (eV) | Madelung potential of the Bader charges (V) | Of the nominal charges (V) |
| --- | --- | --- | --- | --- |
| Ce1 | -88.713 | +0.13 | -23.30 | -37.39 |
| Ce2 | -88.757 | +0.17 | -23.23 | -37.26 |
| Ce3 | -88.439 | -0.14 | -23.57 | -38.44 |
| Ce4 | -88.476 | -0.11 | -23.01 | -37.72 |
| Ce5 | -88.513 | -0.07 | -22.98 | -37.63 |
| Ce6 | -88.562 | -0.02 | -23.20 | -37.89 |
| Ce7 | -88.651 | +0.07 | -23.35 | -37.58 |
| Ce8 | -88.679 | +0.10 | -23.31 | -37.50 |
| Ce9 | -88.492 | -0.09 | -23.57 | -38.66 |
| Ce10 | -88.538 | -0.04 | -22.95 | -37.56 |
| Ce11 | -88.513 | -0.07 | -23.03 | -37.72 |
| Ce12 | -88.658 | +0.08 | -23.70 | -38.83 |
| Tl1 | -53.269 | -0.13 | -7.00 | -12.69 |
| Tl2 | -53.643 | +0.25 | -5.84 | -10.69 |
| Tl3 | -53.577 | +0.18 | -5.70 | -10.42 |
| Tl4 | -53.351 | -0.04 | -6.70 | -12.09 |
| Tl5 | -53.077 | -0.32 | -7.07 | -12.12 |
| Tl6 | -53.401 | +0.01 | -6.08 | -11.23 |
| Tl7 | -53.554 | +0.16 | -5.79 | -10.69 |
| Tl8 | -53.288 | -0.11 | -6.60 | -12.07 |
| Zn1 | -67.895 | +0.47 | -14.57 | -23.60 |
| Zn2 | -67.248 | -0.17 | -16.81 | -27.81 |
| Zn3 | -67.362 | -0.06 | -17.07 | -27.71 |
| Zn4 | -67.183 | -0.24 | -17.72 | -28.55 |
| Zn5 | -67.879 | +0.46 | -14.58 | -23.64 |
| Zn6 | -67.232 | -0.19 | -17.11 | -29.53 |
| Zn7 | -67.416 | -0.01 | -16.85 | -27.34 |
| Zn8 | -67.160 | -0.26 | -17.60 | -28.63 |
| O1 | -118.280 | -0.11 | +13.58 | +21.90 |
| O2 | -118.297 | -0.10 | +13.19 | +21.13 |
| O3 | -118.022 | -0.37 | +11.93 | +17.80 |
| O4 | -118.481 | +0.09 | +13.54 | +22.29 |
| O5 | -118.373 | -0.02 | +13.00 | +21.17 |
| O6 | -118.327 | -0.07 | +12.05 | +19.75 |
| O7 | -118.159 | -0.23 | +11.28 | +16.62 |
| O8 | -118.244 | -0.15 | +13.40 | +21.54 |
| O9 | -118.618 | +0.22 | +13.29 | +23.92 |
| O10 | -118.435 | +0.04 | +13.39 | +23.80 |
| O11 | -118.568 | +0.17 | +13.65 | +24.34 |
| O12 | -118.534 | +0.14 | +13.66 | +24.43 |
| O13 | -118.555 | +0.16 | +13.75 | +24.45 |
| O14 | -118.475 | +0.08 | +13.65 | +24.17 |
| O15 | -118.423 | +0.03 | +13.36 | +23.62 |
| O16 | -118.526 | +0.13 | +13.18 | +23.71 |
| O17 | -118.198 | -0.19 | +12.76 | +20.34 |
| O18 | -118.272 | -0.12 | +10.75 | +15.39 |
| O19 | -118.293 | -0.10 | +14.33 | +23.35 |
| O20 | -118.237 | -0.16 | +13.56 | +21.76 |
| O21 | -118.215 | -0.18 | +12.02 | +19.97 |
| O22 | -118.454 | +0.06 | +12.39 | +20.52 |
| O23 | -118.294 | -0.10 | +12.59 | +20.66 |
| O24 | -118.317 | -0.08 | +11.60 | +19.44 |
| O25 | -118.302 | -0.09 | +11.27 | +16.79 |
| O26 | -118.413 | +0.02 | +14.59 | +23.93 |
| O27 | -118.559 | +0.17 | +13.22 | +23.69 |
| O28 | -118.519 | +0.13 | +13.42 | +23.93 |
| O29 | -118.539 | +0.15 | +13.64 | +24.20 |
| O30 | -118.386 | -0.01 | +13.40 | +23.86 |
| O31 | -118.543 | +0.15 | +13.73 | +24.40 |
| O32 | -118.443 | +0.05 | +13.51 | +23.96 |
| O33 | -118.632 | +0.24 | +13.08 | +23.51 |
| O34 | -118.645 | +0.25 | +13.73 | +24.54 |
| O35 | -118.329 | -0.06 | +13.75 | +22.24 |
| O36 | -118.240 | -0.15 | +10.04 | +14.47 |

The Madelung potentials are Ewald sums over point charges at the other nuclei. A higher one binds electrons more tightly, but it leaves out the atom's own charge and the shapes of its neighbours, so it need not follow small shifts. Their energy, E = ½ Σ qV, is -11.18 eV per atom with the Bader charges and -30.57 with the nominal ones.

## Thermal expansion and heat capacity of polymorph S33

The phonons here are calculated in the learned interatomic potential that was used for the structure search.

A harmonic crystal doesn't expand. A real one does because its frequencies change with strain, so that straining it can lower the phonons' free energy at the cost of some elastic energy. Two routes are taken. The first expands to first order about the static structure, which gives every direction. The second finds the least of the free energy over several volumes, which also gives the bulk modulus against temperature, but it keeps the static shape of the cell at each volume. Neither includes the change of frequency that the phonons' own amplitudes bring.

### Polymorph S33

The structure (P1, 64 atoms) was taken from DFT and relaxed again in the learned potential, since phonons need a structure at rest in the forces that are used. Its volume went from 14.834 to 14.694 Å³ per atom, a change of −0.9%, and the furthest that an atom moved within the cell was 0.161 Å. The conventional cell is then a = 7.623, b = 7.779 and c = 16.039 Å, with α = 95.9°, β = 96.3° and γ = 90.0°.

The force constants come from moving each of the 64 atoms of the primitive cell by ±0.02 Å along three axes, in a supercell of 2752 atoms whose shortest repeat is 36.1 Å. On a mesh of 8×8×4 wave vectors, which avoids Γ, the frequencies reach 19.46 THz and average 8.12 THz. The lowest is 0.19 THz, so none is imaginary.

The mesh's modes are spread as follows, per atom of the crystal. Each mode is divided among the elements by their shares of its kinetic energy.

| Frequency (THz) | All | O | Zn | Ce | Tl |
| --- | --- | --- | --- | --- | --- |
| 0.00 to 0.65 | 0.0341 | 0.0012 | 0.0010 | 0.0015 | 0.0304 |
| 0.65 to 1.30 | 0.1356 | 0.0076 | 0.0053 | 0.0072 | 0.1155 |
| 1.30 to 1.95 | 0.1613 | 0.0110 | 0.0085 | 0.0142 | 0.1275 |
| 1.95 to 2.60 | 0.1090 | 0.0118 | 0.0114 | 0.0286 | 0.0572 |
| 2.60 to 3.24 | 0.1522 | 0.0182 | 0.0322 | 0.0815 | 0.0203 |
| 3.24 to 3.89 | 0.1870 | 0.0255 | 0.0481 | 0.1064 | 0.0071 |
| 3.89 to 4.54 | 0.1646 | 0.0346 | 0.0558 | 0.0700 | 0.0042 |
| 4.54 to 5.19 | 0.1284 | 0.0389 | 0.0412 | 0.0448 | 0.0035 |
| 5.19 to 5.84 | 0.1354 | 0.0457 | 0.0356 | 0.0512 | 0.0028 |
| 5.84 to 6.49 | 0.1438 | 0.0585 | 0.0330 | 0.0503 | 0.0020 |
| 6.49 to 7.14 | 0.1526 | 0.0771 | 0.0345 | 0.0394 | 0.0016 |
| 7.14 to 7.79 | 0.1143 | 0.0752 | 0.0174 | 0.0208 | 0.0009 |
| 7.79 to 8.43 | 0.1144 | 0.0904 | 0.0099 | 0.0136 | 0.0005 |
| 8.43 to 9.08 | 0.1029 | 0.0879 | 0.0057 | 0.0090 | 0.0004 |
| 9.08 to 9.73 | 0.1018 | 0.0912 | 0.0049 | 0.0055 | 0.0003 |
| 9.73 to 10.38 | 0.0801 | 0.0739 | 0.0033 | 0.0028 | 0.0001 |
| 10.38 to 11.03 | 0.0775 | 0.0723 | 0.0032 | 0.0020 | 0.0001 |
| 11.03 to 11.68 | 0.0740 | 0.0697 | 0.0027 | 0.0015 | 0.0001 |
| 11.68 to 12.33 | 0.0856 | 0.0816 | 0.0026 | 0.0013 | 0.0001 |
| 12.33 to 12.98 | 0.0975 | 0.0943 | 0.0018 | 0.0013 | 0.0001 |
| 12.98 to 13.62 | 0.1012 | 0.0983 | 0.0016 | 0.0012 | 0.0001 |
| 13.62 to 14.27 | 0.1249 | 0.1207 | 0.0031 | 0.0010 | 0.0000 |
| 14.27 to 14.92 | 0.0546 | 0.0522 | 0.0018 | 0.0005 | 0.0000 |
| 14.92 to 15.57 | 0.0308 | 0.0289 | 0.0014 | 0.0004 | 0.0000 |
| 15.57 to 16.22 | 0.0366 | 0.0341 | 0.0020 | 0.0006 | 0.0000 |
| 16.22 to 16.87 | 0.0656 | 0.0620 | 0.0016 | 0.0019 | 0.0000 |
| 16.87 to 17.52 | 0.0830 | 0.0793 | 0.0015 | 0.0022 | 0.0000 |
| 17.52 to 18.17 | 0.0765 | 0.0733 | 0.0019 | 0.0014 | 0.0000 |
| 18.17 to 18.81 | 0.0437 | 0.0417 | 0.0016 | 0.0005 | 0.0000 |
| 18.81 to 19.46 | 0.0313 | 0.0304 | 0.0005 | 0.0003 | 0.0000 |

#### Heat capacity and entropy

With x = hν/kT, a mode adds k·x²eˣ/(eˣ − 1)² to the heat capacity, k[x/(eˣ − 1) − ln(1 − e⁻ˣ)] to the entropy, and hν/2 + kT ln(1 − e⁻ˣ) to the free energy. These are averaged over the mesh, and given per atom. The mean square frequency is 92.10 THz², which corresponds to a Debye temperature of (h/k)·√(5⟨ν²⟩/3) = 595 K.

| T (K) | Free energy (meV) | Energy (meV) | Entropy (k) | Cv (k) | Cv (J/(g K)) |
| --- | --- | --- | --- | --- | --- |
| 0 | 50.37 | 50.37 | 0.0000 | 0.0000 | 0.0000 |
| 30 | 50.19 | 50.72 | 0.2051 | 0.3443 | 0.0415 |
| 40 | 49.96 | 51.09 | 0.3254 | 0.4997 | 0.0602 |
| 50 | 49.63 | 51.58 | 0.4536 | 0.6537 | 0.0788 |
| 75 | 48.29 | 53.39 | 0.7879 | 1.0121 | 0.1220 |
| 100 | 46.23 | 55.91 | 1.1229 | 1.3238 | 0.1595 |
| 125 | 43.46 | 59.06 | 1.4476 | 1.5896 | 0.1916 |
| 150 | 40.01 | 62.73 | 1.7578 | 1.8129 | 0.2185 |
| 200 | 31.18 | 71.31 | 2.3286 | 2.1497 | 0.2591 |
| 250 | 20.03 | 81.09 | 2.8343 | 2.3757 | 0.2863 |
| 300 | 6.84 | 91.68 | 3.2818 | 2.5286 | 0.3047 |
| 350 | −8.17 | 102.82 | 3.6800 | 2.6343 | 0.3175 |
| 400 | −24.81 | 114.34 | 4.0369 | 2.7095 | 0.3265 |
| 450 | −42.91 | 126.14 | 4.3594 | 2.7643 | 0.3331 |
| 500 | −62.34 | 138.14 | 4.6529 | 2.8054 | 0.3381 |
| 600 | −104.72 | 162.58 | 5.1697 | 2.8614 | 0.3448 |
| 700 | −151.23 | 187.39 | 5.6137 | 2.8965 | 0.3491 |
| 800 | −201.31 | 212.46 | 6.0021 | 2.9200 | 0.3519 |
| 900 | −254.55 | 237.70 | 6.3470 | 2.9363 | 0.3539 |
| 1000 | −310.60 | 263.06 | 6.6570 | 2.9481 | 0.3553 |

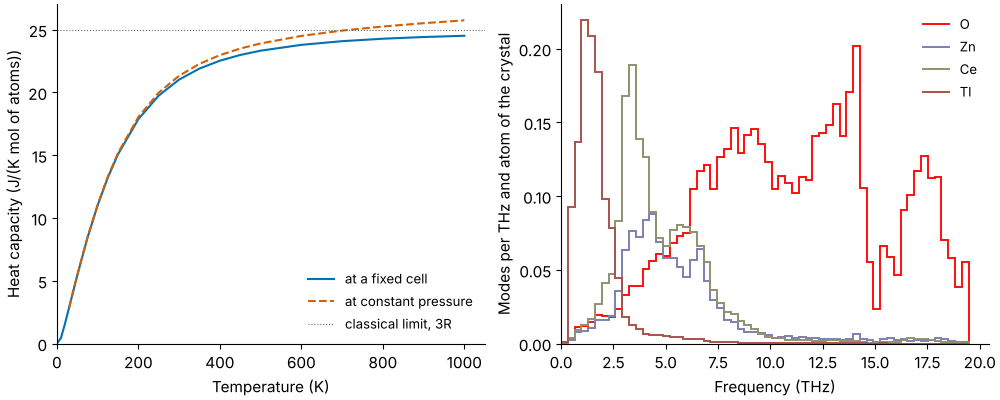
The lattice's heat capacity in S33 (left), and the density of the phonons from which it comes, divided among the elements by their shares of each mode's kinetic energy (right).

#### Stiffness

The cell was strained by ±0.6% in each of the six Voigt directions, with shears as engineering strains, and its atoms were relaxed each time. x, y and z are the Cartesian axes in which the conventional cell's unit vectors are a = (1.000, 0.000, 0.002), b = (0.000, 1.000, −0.001), c = (−0.111, −0.102, 0.989). Stresses are in GPa, and positive in tension.

| Strain | xx | yy | zz | yz | xz | xy | Energy (meV/atom) | Largest shift (Å) |
| --- | --- | --- | --- | --- | --- | --- | --- | --- |
| +xx | 1.097 | 0.687 | 0.254 | −0.006 | −0.036 | −0.011 | 0.304 | 0.044 |
| −xx | −1.142 | −0.700 | −0.270 | 0.012 | 0.034 | 0.008 | 0.314 | 0.046 |
| +yy | 0.685 | 1.048 | 0.225 | −0.005 | −0.021 | −0.008 | 0.292 | 0.045 |
| −yy | −0.706 | −1.089 | −0.242 | 0.008 | 0.022 | 0.004 | 0.300 | 0.053 |
| +zz | 0.253 | 0.226 | 0.712 | 0.010 | −0.026 | −0.016 | 0.198 | 0.058 |
| −zz | −0.270 | −0.242 | −0.766 | −0.010 | 0.023 | 0.015 | 0.210 | 0.050 |
| +yz | −0.010 | −0.007 | 0.006 | 0.123 | 0.001 | −0.008 | 0.036 | 0.048 |
| −yz | 0.007 | 0.006 | −0.012 | −0.124 | −0.002 | 0.007 | 0.034 | 0.050 |
| +xz | −0.037 | −0.023 | −0.029 | 0.003 | 0.145 | −0.005 | 0.042 | 0.025 |
| −xz | 0.034 | 0.019 | 0.021 | 0.000 | −0.147 | 0.005 | 0.043 | 0.024 |
| +xy | −0.011 | −0.006 | −0.017 | −0.006 | −0.005 | 0.512 | 0.143 | 0.020 |
| −xy | 0.009 | 0.005 | 0.013 | 0.008 | 0.004 | −0.512 | 0.143 | 0.019 |

Each column of the stiffness is the difference between two such stresses over 0.012. So C₁₁ = (1.097 − (−1.142))/0.012 = 186.6 GPa. Making the matrix symmetric and giving it the relaxed structure's symmetry changes no entry by more than 0.2 GPa.

| C (GPa) | xx | yy | zz | yz | xz | xy |
| --- | --- | --- | --- | --- | --- | --- |
| xx | 186.6 | 115.7 | 43.7 | −1.5 | −5.9 | −1.6 |
| yy | 115.7 | 178.1 | 39.0 | −1.1 | −3.5 | −0.9 |
| zz | 43.7 | 39.0 | 123.2 | 1.6 | −4.2 | −2.5 |
| yz | −1.5 | −1.1 | 1.6 | 20.6 | 0.3 | −1.2 |
| xz | −5.9 | −3.5 | −4.2 | 0.3 | 24.4 | −0.8 |
| xy | −1.6 | −0.9 | −2.5 | −1.2 | −0.8 | 85.4 |

Its least eigenvalue is 20.5 GPa, so it resists every strain. Its inverse is the compliance S, and one over the sum of S's upper left nine entries is the static bulk modulus under even pressure, 86.9 GPa.

#### Grüneisen parameters

The force constants were calculated again in each of the twelve strained cells. A mode with eigenvector e and angular frequency ω then has γᵢ = −⟨e|∂D/∂εᵢ|e⟩/(2ω²) = −∂ln ω/∂εᵢ, where D is the dynamical matrix, and its volume parameter is the mean of γ along x, y and z. The optical modes at Γ are these. Modes within 0.005 THz share their mean. No separate long-range electric term is added to the phonons, so the splitting of longitudinal from transverse optical modes is missing at Γ and rough near it.

| Mode | THz | Mostly | γ xx | γ yy | γ zz | γ volume |
| --- | --- | --- | --- | --- | --- | --- |
| 4 | 0.53 | Tl 94% | 11.71 | −11.40 | 10.30 | 3.54 |
| 5 | 0.63 | Tl 89% | 6.54 | 1.93 | 8.34 | 5.60 |
| 6 | 0.84 | Tl 85% | 5.38 | 2.96 | 5.61 | 4.65 |
| 7 | 0.92 | Tl 90% | 3.35 | −1.04 | 3.29 | 1.87 |
| 8 | 1.00 | Tl 74% | 3.06 | 1.77 | 0.69 | 1.84 |
| 9 | 1.06 | Tl 74% | 2.15 | 1.09 | 3.62 | 2.29 |
| 10 | 1.15 | Tl 76% | 1.65 | −1.02 | 1.25 | 0.63 |
| 11 | 1.17 | Tl 86% | 0.13 | −0.29 | 0.83 | 0.22 |
| 12 | 1.25 | Tl 89% | 0.52 | −0.48 | −0.63 | −0.20 |
| 13 | 1.29 | Tl 88% | 1.02 | 0.39 | 1.82 | 1.08 |
| 14 | 1.32 | Tl 91% | 1.72 | 0.76 | 1.61 | 1.36 |
| 15 | 1.46 | Tl 83% | 1.76 | 1.32 | 1.24 | 1.44 |
| 16 | 1.49 | Tl 81% | 2.77 | 1.29 | 2.63 | 2.23 |
| 17 | 1.57 | Tl 76% | 2.20 | 1.55 | 0.97 | 1.58 |
| 18 | 1.61 | Tl 86% | 1.60 | 1.09 | 2.15 | 1.62 |
| 19 | 1.69 | Tl 82% | 1.45 | 0.29 | 1.13 | 0.96 |
| 20 | 1.73 | Tl 65% | 2.23 | 2.67 | 2.10 | 2.33 |
| 21 | 1.84 | Tl 84% | 1.29 | 1.28 | 1.37 | 1.32 |
| 22 | 1.89 | Tl 80% | 2.15 | 0.92 | 3.38 | 2.15 |
| 23 | 1.92 | Tl 72% | 1.56 | 1.65 | 1.35 | 1.52 |
| 24 | 1.96 | Tl 85% | 1.96 | 1.61 | 1.40 | 1.66 |
| 25 | 1.97 | Tl 44% | 1.21 | 1.03 | 1.13 | 1.12 |
| 26 | 2.16 | Tl 74% | 1.05 | 0.79 | 1.09 | 0.98 |
| 27 | 2.39 | Tl 72% | 1.72 | 0.41 | 1.66 | 1.26 |
| 28 | 2.52 | Tl 67% | 1.77 | −0.47 | 1.21 | 0.83 |
| 29 | 2.63 | Tl 52% | 2.08 | 1.59 | 1.06 | 1.58 |
| 30 | 2.67 | O 29% | 1.93 | −1.31 | 0.77 | 0.47 |
| 31 | 2.84 | Ce 46% | 1.65 | 2.45 | 1.04 | 1.71 |
| 32 | 2.93 | Ce 59% | 1.67 | 1.33 | 0.94 | 1.31 |
| 33 | 2.97 | Ce 50% | 1.10 | 0.48 | 0.55 | 0.71 |
| 34 | 3.01 | Ce 62% | 1.57 | 0.32 | 0.87 | 0.92 |
| 35 | 3.03 | Ce 38% | 2.23 | 1.65 | 0.88 | 1.59 |
| 36 | 3.08 | Ce 63% | 1.17 | 0.48 | 0.87 | 0.84 |
| 37 | 3.15 | Ce 81% | 1.30 | 2.88 | 1.22 | 1.80 |
| 38 | 3.20 | Ce 69% | 3.21 | 2.13 | 0.98 | 2.10 |
| 39 | 3.23 | Ce 68% | 2.81 | 1.31 | 1.51 | 1.88 |
| 40 | 3.26 | Ce 80% | 1.79 | 2.95 | 1.74 | 2.16 |
| 41 | 3.29 | Ce 81% | 1.82 | 2.31 | 1.52 | 1.88 |
| 42 | 3.37 | Ce 55% | 2.74 | 1.12 | 1.36 | 1.74 |
| 43 | 3.42 | Ce 61% | 2.73 | 1.08 | 1.03 | 1.61 |
| 44 | 3.45 | Zn 44% | 1.03 | 0.84 | −0.18 | 0.56 |
| 45 | 3.52 | Ce 45% | 1.44 | 0.79 | 0.70 | 0.98 |
| 46 | 3.54 | Ce 70% | 1.78 | 0.94 | 1.01 | 1.24 |
| 47 | 3.56 | Ce 43% | 1.69 | 0.68 | 0.46 | 0.94 |
| 48 | 3.68 | Zn 41% | 2.55 | 0.91 | 0.47 | 1.31 |
| 49 | 3.75 | O 48% | 2.84 | 1.83 | 1.03 | 1.90 |
| 50 | 3.81 | Ce 47% | 1.52 | 0.58 | 0.29 | 0.80 |
| 51 | 3.82 | Ce 41% | 0.88 | −0.47 | −1.47 | −0.35 |
| 52 | 3.92 | Ce 69% | 1.38 | 2.08 | 0.17 | 1.21 |
| 53 | 3.95 | Ce 79% | 1.15 | 1.98 | 0.72 | 1.28 |
| 54 | 3.96 | Ce 59% | 1.62 | 1.44 | −0.05 | 1.00 |
| 55 | 3.99 | Ce 50% | 1.97 | 2.25 | 0.36 | 1.53 |
| 56 | 4.00 | Ce 39% | 1.59 | 0.18 | −0.05 | 0.57 |
| 57 | 4.04 | Ce 59% | 2.08 | 1.54 | 0.61 | 1.41 |
| 58 | 4.15 | Zn 50% | 1.06 | 0.90 | 0.23 | 0.73 |
| 59 | 4.17 | Zn 41% | 1.02 | 1.01 | 0.12 | 0.72 |
| 60 | 4.19 | Zn 52% | 1.22 | 0.71 | 0.31 | 0.75 |
| 61 | 4.28 | Zn 49% | 1.02 | 1.43 | 0.54 | 1.00 |
| 62 | 4.35 | Zn 42% | 1.37 | 0.78 | 0.29 | 0.81 |
| 63 | 4.40 | Ce 41% | 1.54 | 1.68 | 0.25 | 1.16 |
| 64 | 4.49 | Zn 53% | 0.23 | 0.42 | 0.53 | 0.39 |
| 65 | 4.53 | Zn 41% | 0.97 | 0.83 | 0.33 | 0.71 |
| 66 | 4.65 | Zn 41% | 2.18 | 0.95 | −0.42 | 0.90 |
| 67 | 4.66 | O 42% | 2.18 | 0.95 | −0.42 | 0.90 |
| 68 | 4.73 | O 45% | 3.99 | 3.03 | 0.72 | 2.58 |
| 69 | 4.98 | O 41% | 2.11 | 0.94 | 1.11 | 1.38 |
| 70 | 5.05 | Zn 38% | 2.69 | 1.71 | 0.98 | 1.79 |
| 71 | 5.19 | Zn 46% | 2.08 | 1.07 | 1.43 | 1.53 |
| 72 | 5.33 | Ce 53% | 2.01 | 3.13 | 0.75 | 1.96 |
| 73 | 5.42 | Zn 38% | 1.78 | 0.95 | 0.70 | 1.14 |
| 74 | 5.45 | Ce 34% | 2.50 | 1.47 | 0.97 | 1.64 |
| 75 | 5.57 | Ce 41% | 2.03 | 1.89 | 0.78 | 1.57 |
| 76 | 5.69 | O 56% | 3.27 | 3.10 | 1.01 | 2.46 |
| 77 | 5.79 | O 48% | 2.41 | 2.22 | 1.61 | 2.08 |
| 78 | 5.85 | O 46% | 2.62 | 2.25 | 0.91 | 1.92 |
| 79 | 5.95 | O 57% | 1.52 | 0.94 | −0.44 | 0.67 |
| 80 | 5.99 | O 43% | 1.74 | 2.01 | 0.59 | 1.45 |
| 81 | 6.04 | Ce 43% | 1.24 | 1.30 | 0.19 | 0.91 |
| 82 | 6.15 | O 45% | 2.18 | 1.28 | 0.43 | 1.30 |
| 83 | 6.22 | O 71% | 0.52 | −0.21 | −1.61 | −0.43 |
| 84 | 6.30 | Ce 46% | 1.62 | 2.28 | 1.01 | 1.64 |
| 85 | 6.33 | O 54% | 1.01 | 1.32 | 0.18 | 0.84 |
| 86 | 6.43 | Ce 46% | 2.12 | 0.86 | 0.80 | 1.26 |
| 87 | 6.47 | O 50% | 1.73 | 1.44 | 0.66 | 1.28 |
| 88 | 6.50 | O 37% | 2.36 | 1.44 | 1.08 | 1.62 |
| 89 | 6.55 | Zn 51% | 1.78 | 1.33 | 1.66 | 1.59 |
| 90 | 6.67 | O 45% | 1.67 | 5.07 | 1.40 | 2.71 |
| 91 | 6.76 | O 54% | 1.82 | 2.38 | 1.22 | 1.81 |
| 92 | 6.82 | O 61% | 2.08 | 2.04 | 0.94 | 1.69 |
| 93 | 6.84 | O 54% | 1.01 | 1.11 | 0.83 | 0.98 |
| 94 | 6.90 | O 73% | 3.13 | 2.44 | 1.69 | 2.42 |
| 95 | 6.98 | O 53% | 1.32 | 1.35 | 0.73 | 1.13 |
| 96 | 7.03 | O 55% | 1.31 | 2.29 | 0.68 | 1.43 |
| 97 | 7.18 | O 68% | 1.54 | 1.61 | 0.85 | 1.33 |
| 98 | 7.21 | O 59% | 1.90 | 2.05 | 0.66 | 1.53 |
| 99 | 7.30 | O 69% | 1.26 | 0.63 | 0.44 | 0.78 |
| 100 | 7.39 | O 36% | 2.49 | 0.44 | 0.96 | 1.30 |
| 101 | 7.44 | O 51% | 2.86 | 0.45 | 1.12 | 1.48 |
| 102 | 7.51 | Ce 52% | 1.92 | 1.23 | 0.68 | 1.28 |
| 103 | 7.58 | O 74% | 2.63 | 1.89 | 0.74 | 1.75 |
| 104 | 7.69 | O 64% | 1.09 | 1.16 | 0.57 | 0.94 |
| 105 | 7.94 | O 73% | 0.76 | 0.31 | −0.34 | 0.25 |
| 106 | 7.97 | O 71% | 1.88 | 2.30 | 0.54 | 1.57 |
| 107 | 8.02 | O 68% | 1.24 | 0.75 | 0.21 | 0.73 |
| 108 | 8.20 | O 69% | 2.91 | 1.22 | 0.72 | 1.62 |
| 109 | 8.24 | O 58% | 1.76 | 1.55 | 0.38 | 1.23 |
| 110 | 8.29 | O 80% | 1.16 | 0.87 | 0.69 | 0.91 |
| 111 | 8.45 | O 73% | 1.27 | 0.91 | 0.68 | 0.95 |
| 112 | 8.47 | O 81% | 1.96 | 0.91 | 1.00 | 1.29 |
| 113 | 8.53 | O 73% | 1.66 | 0.81 | 0.40 | 0.96 |
| 114 | 8.66 | O 69% | 0.77 | 0.59 | −0.16 | 0.40 |
| 115 | 8.80 | O 74% | 0.81 | 0.65 | 0.63 | 0.70 |
| 116 | 9.00 | O 86% | 0.72 | 0.74 | 0.51 | 0.66 |
| 117 | 9.13 | O 88% | 1.07 | 1.22 | 1.05 | 1.11 |
| 118 | 9.29 | O 88% | 0.91 | 0.64 | 0.64 | 0.73 |
| 119 | 9.30 | O 92% | 1.03 | 0.66 | 0.91 | 0.86 |
| 120 | 9.58 | O 82% | 0.97 | 0.50 | 0.76 | 0.74 |
| 121 | 9.67 | O 83% | 1.66 | 2.86 | −0.60 | 1.31 |
| 122 | 9.80 | O 94% | 0.69 | 0.98 | 0.82 | 0.83 |
| 123 | 10.05 | O 92% | 0.78 | 1.22 | 0.78 | 0.92 |
| 124 | 10.07 | O 97% | 1.25 | 1.51 | 1.15 | 1.30 |
| 125 | 10.12 | O 96% | 0.96 | 1.31 | 0.84 | 1.04 |
| 126 | 10.29 | O 97% | 1.65 | 2.71 | 0.73 | 1.70 |
| 127 | 10.42 | O 97% | 1.70 | 2.35 | 0.73 | 1.59 |
| 128 | 10.48 | O 94% | 1.46 | 1.51 | 0.67 | 1.21 |
| 129 | 10.50 | O 91% | 1.37 | 1.21 | 0.45 | 1.01 |
| 130 | 10.53 | O 87% | 1.20 | 1.40 | 0.45 | 1.02 |
| 131 | 10.66 | O 94% | 1.50 | 1.62 | 0.65 | 1.26 |
| 132 | 10.74 | O 96% | 1.11 | 1.20 | 0.78 | 1.03 |
| 133 | 10.87 | O 95% | 1.60 | 1.81 | 0.42 | 1.28 |
| 134 | 10.92 | O 95% | 1.44 | 1.68 | 0.58 | 1.23 |
| 135 | 11.04 | O 94% | 1.71 | 1.66 | 0.39 | 1.25 |
| 136 | 11.18 | O 96% | 1.30 | 1.05 | 0.58 | 0.97 |
| 137 | 11.28 | O 95% | 1.73 | 1.64 | 0.29 | 1.22 |
| 138 | 11.30 | O 98% | 2.17 | 1.90 | 0.34 | 1.47 |
| 139 | 11.38 | O 98% | 2.24 | 2.04 | −0.31 | 1.32 |
| 140 | 11.47 | O 95% | 1.09 | 1.20 | 0.62 | 0.97 |
| 141 | 11.62 | O 92% | 1.01 | 1.26 | 0.61 | 0.96 |
| 142 | 11.72 | O 98% | 2.10 | 1.81 | 0.19 | 1.37 |
| 143 | 11.80 | O 95% | 1.26 | 1.57 | 0.41 | 1.08 |
| 144 | 11.85 | O 93% | 0.98 | 1.09 | 0.77 | 0.95 |
| 145 | 11.96 | O 94% | 0.49 | 0.75 | 0.53 | 0.59 |
| 146 | 12.20 | O 93% | 0.49 | 0.89 | 0.66 | 0.68 |
| 147 | 12.21 | O 96% | 0.91 | 0.34 | 0.81 | 0.68 |
| 148 | 12.41 | O 93% | 0.69 | 0.84 | 0.44 | 0.66 |
| 149 | 12.54 | O 97% | 0.85 | 0.19 | 0.33 | 0.46 |
| 150 | 12.63 | O 98% | 0.61 | 0.27 | 0.97 | 0.61 |
| 151 | 13.02 | O 97% | 0.77 | 0.43 | 0.56 | 0.59 |
| 152 | 13.09 | O 97% | 0.93 | 0.75 | 0.59 | 0.76 |
| 153 | 13.18 | O 99% | 1.35 | 1.67 | 0.56 | 1.19 |
| 154 | 13.26 | O 96% | 1.08 | 1.34 | 0.47 | 0.96 |
| 155 | 13.37 | O 98% | 1.40 | 1.41 | 0.40 | 1.07 |
| 156 | 13.63 | O 98% | 1.35 | 1.40 | 0.64 | 1.13 |
| 157 | 13.68 | O 97% | 1.07 | 0.92 | 1.10 | 1.03 |
| 158 | 13.77 | O 95% | 1.11 | 0.85 | 1.80 | 1.25 |
| 159 | 13.87 | O 99% | 1.76 | 1.71 | 0.25 | 1.24 |
| 160 | 13.90 | O 98% | 0.92 | 0.99 | 0.85 | 0.92 |
| 161 | 13.99 | O 98% | 0.80 | 0.83 | 0.85 | 0.83 |
| 162 | 14.00 | O 92% | 0.54 | 0.72 | 1.77 | 1.01 |
| 163 | 14.02 | O 98% | 1.04 | 0.96 | 0.50 | 0.84 |
| 164 | 14.09 | O 98% | 0.72 | 0.65 | 0.85 | 0.74 |
| 165 | 14.18 | O 98% | 0.91 | 0.85 | 0.71 | 0.83 |
| 166 | 14.27 | O 96% | 1.43 | 0.82 | 1.43 | 1.22 |
| 167 | 14.35 | O 95% | 1.38 | 0.73 | 1.43 | 1.18 |
| 168 | 15.02 | O 93% | 1.12 | 0.73 | 1.23 | 1.03 |
| 169 | 15.35 | O 92% | 0.80 | 0.85 | 1.74 | 1.13 |
| 170 | 15.56 | O 94% | 0.90 | 1.29 | 0.90 | 1.03 |
| 171 | 15.58 | O 91% | 0.66 | 0.57 | 1.30 | 0.84 |
| 172 | 15.74 | O 95% | 0.87 | 0.65 | 1.35 | 0.95 |
| 173 | 16.01 | O 95% | 0.94 | 0.90 | 0.72 | 0.85 |
| 174 | 16.20 | O 90% | 1.05 | 3.82 | −0.04 | 1.61 |
| 175 | 16.30 | O 97% | 1.13 | 1.16 | 0.62 | 0.97 |
| 176 | 16.41 | O 97% | 1.48 | 0.39 | 0.37 | 0.75 |
| 177 | 16.49 | O 94% | 1.76 | 0.53 | 0.91 | 1.07 |
| 178 | 16.54 | O 96% | 1.36 | 0.78 | 1.85 | 1.33 |
| 179 | 16.62 | O 98% | 0.85 | 1.16 | 0.35 | 0.79 |
| 180 | 16.94 | O 94% | 0.79 | 1.53 | 0.00 | 0.77 |
| 181 | 17.09 | O 92% | 0.79 | 1.91 | 0.01 | 0.90 |
| 182 | 17.13 | O 97% | 1.22 | 0.62 | 0.44 | 0.76 |
| 183 | 17.28 | O 97% | 1.20 | 0.55 | 0.42 | 0.72 |
| 184 | 17.51 | O 96% | 0.90 | 2.31 | 0.49 | 1.23 |
| 185 | 17.73 | O 100% | 1.16 | 1.09 | 0.10 | 0.78 |
| 186 | 17.99 | O 100% | 1.21 | 1.05 | 0.26 | 0.84 |
| 187 | 18.05 | O 96% | 0.70 | 0.76 | 0.69 | 0.72 |
| 188 | 18.11 | O 93% | 0.52 | 0.90 | 1.34 | 0.92 |
| 189 | 18.19 | O 98% | 0.60 | 0.63 | 0.51 | 0.58 |
| 190 | 18.81 | O 98% | 0.75 | 0.97 | 0.46 | 0.73 |
| 191 | 19.08 | O 97% | 0.17 | 0.95 | 0.30 | 0.47 |
| 192 | 19.47 | O 99% | 1.22 | 1.50 | 0.47 | 1.06 |

Over the whole mesh, with the branches numbered by frequency at each wave vector:

| Branch | Range (THz) | Mean γ | Its standard deviation | Heat capacity at 300 K (k) | Mostly |
| --- | --- | --- | --- | --- | --- |
| 1 | 0.19 to 0.54 | 1.46 | 2.94 | 1.000 | Tl 89% |
| 2 | 0.28 to 0.62 | 4.81 | 2.20 | 0.999 | Tl 91% |
| 3 | 0.50 to 0.82 | 0.55 | 3.02 | 0.999 | Tl 77% |
| 4 | 0.57 to 0.87 | 1.95 | 1.43 | 0.999 | Tl 84% |
| 5 | 0.66 to 0.95 | 1.98 | 1.05 | 0.998 | Tl 87% |
| 6 | 0.82 to 1.03 | 2.03 | 0.79 | 0.998 | Tl 86% |
| 7 | 0.91 to 1.11 | 1.66 | 1.00 | 0.998 | Tl 86% |
| 8 | 0.96 to 1.16 | 0.45 | 0.88 | 0.997 | Tl 87% |
| 9 | 1.03 to 1.21 | 0.73 | 0.74 | 0.997 | Tl 87% |
| 10 | 1.14 to 1.27 | 0.65 | 0.54 | 0.997 | Tl 86% |
| 11 | 1.21 to 1.33 | 0.79 | 0.56 | 0.997 | Tl 87% |
| 12 | 1.24 to 1.41 | 0.82 | 0.80 | 0.996 | Tl 86% |
| 13 | 1.29 to 1.48 | 1.22 | 0.65 | 0.996 | Tl 84% |
| 14 | 1.33 to 1.53 | 1.61 | 0.51 | 0.996 | Tl 85% |
| 15 | 1.45 to 1.58 | 1.26 | 0.42 | 0.995 | Tl 83% |
| 16 | 1.48 to 1.65 | 1.13 | 0.40 | 0.995 | Tl 78% |
| 17 | 1.56 to 1.72 | 1.16 | 0.29 | 0.994 | Tl 77% |
| 18 | 1.60 to 1.76 | 1.34 | 0.37 | 0.994 | Tl 77% |
| 19 | 1.69 to 1.83 | 1.04 | 0.69 | 0.993 | Tl 74% |
| 20 | 1.74 to 1.91 | 1.34 | 0.42 | 0.993 | Tl 72% |
| 21 | 1.82 to 2.02 | 1.27 | 0.37 | 0.992 | Tl 71% |
| 22 | 1.86 to 2.14 | 1.33 | 0.45 | 0.992 | Tl 71% |
| 23 | 1.92 to 2.22 | 1.24 | 0.47 | 0.991 | Tl 58% |
| 24 | 1.96 to 2.27 | 1.18 | 0.28 | 0.990 | Tl 55% |
| 25 | 2.00 to 2.38 | 1.14 | 0.31 | 0.989 | Tl 46% |
| 26 | 2.13 to 2.43 | 1.13 | 0.31 | 0.988 | Tl 51% |
| 27 | 2.30 to 2.50 | 1.13 | 0.36 | 0.987 | Tl 52% |
| 28 | 2.43 to 2.62 | 1.24 | 0.36 | 0.987 | Tl 41% |
| 29 | 2.55 to 2.70 | 1.44 | 0.27 | 0.985 | Tl 41% |
| 30 | 2.59 to 2.83 | 1.21 | 0.30 | 0.984 | Ce 41% |
| 31 | 2.65 to 2.91 | 1.20 | 0.35 | 0.983 | Ce 46% |
| 32 | 2.71 to 2.95 | 1.34 | 0.32 | 0.982 | Ce 53% |
| 33 | 2.77 to 3.00 | 1.49 | 0.37 | 0.982 | Ce 56% |
| 34 | 2.87 to 3.07 | 1.63 | 0.36 | 0.981 | Ce 56% |
| 35 | 2.92 to 3.15 | 1.64 | 0.35 | 0.980 | Ce 59% |
| 36 | 2.97 to 3.20 | 1.79 | 0.45 | 0.980 | Ce 59% |
| 37 | 3.12 to 3.24 | 1.59 | 0.30 | 0.979 | Ce 63% |
| 38 | 3.17 to 3.29 | 1.65 | 0.23 | 0.978 | Ce 64% |
| 39 | 3.22 to 3.35 | 1.63 | 0.33 | 0.977 | Ce 64% |
| 40 | 3.26 to 3.39 | 1.67 | 0.28 | 0.977 | Ce 67% |
| 41 | 3.30 to 3.42 | 1.63 | 0.33 | 0.976 | Ce 64% |
| 42 | 3.36 to 3.47 | 1.44 | 0.29 | 0.975 | Ce 59% |
| 43 | 3.41 to 3.53 | 1.34 | 0.29 | 0.975 | Ce 56% |
| 44 | 3.46 to 3.57 | 1.35 | 0.26 | 0.974 | Ce 53% |
| 45 | 3.51 to 3.62 | 1.40 | 0.22 | 0.973 | Ce 55% |
| 46 | 3.56 to 3.68 | 1.44 | 0.24 | 0.972 | Ce 54% |
| 47 | 3.59 to 3.78 | 1.33 | 0.24 | 0.972 | Ce 53% |
| 48 | 3.67 to 3.87 | 1.33 | 0.27 | 0.970 | Ce 52% |
| 49 | 3.73 to 3.92 | 1.27 | 0.26 | 0.969 | Ce 52% |
| 50 | 3.79 to 4.03 | 1.27 | 0.31 | 0.969 | Ce 53% |
| 51 | 3.83 to 4.08 | 1.19 | 0.36 | 0.968 | Ce 52% |
| 52 | 3.88 to 4.12 | 1.16 | 0.35 | 0.967 | Ce 49% |
| 53 | 3.90 to 4.19 | 1.20 | 0.32 | 0.966 | Ce 49% |
| 54 | 3.95 to 4.25 | 1.22 | 0.34 | 0.965 | Ce 47% |
| 55 | 3.97 to 4.31 | 1.14 | 0.37 | 0.964 | Ce 44% |
| 56 | 4.02 to 4.38 | 1.11 | 0.36 | 0.963 | Ce 41% |
| 57 | 4.05 to 4.45 | 0.94 | 0.36 | 0.962 | Ce 39% |
| 58 | 4.10 to 4.53 | 0.88 | 0.38 | 0.961 | Zn 37% |
| 59 | 4.18 to 4.60 | 0.94 | 0.36 | 0.959 | Zn 37% |
| 60 | 4.22 to 4.64 | 0.94 | 0.34 | 0.958 | Ce 37% |
| 61 | 4.29 to 4.72 | 0.97 | 0.38 | 0.957 | Ce 36% |
| 62 | 4.37 to 4.82 | 1.06 | 0.37 | 0.955 | Zn 34% |
| 63 | 4.42 to 4.91 | 1.04 | 0.31 | 0.954 | Ce 36% |
| 64 | 4.49 to 4.98 | 0.91 | 0.39 | 0.953 | Ce 35% |
| 65 | 4.56 to 5.08 | 1.00 | 0.47 | 0.951 | Ce 35% |
| 66 | 4.65 to 5.16 | 0.97 | 0.40 | 0.950 | Ce 35% |
| 67 | 4.68 to 5.23 | 1.14 | 0.47 | 0.948 | Ce 36% |
| 68 | 4.78 to 5.32 | 1.24 | 0.48 | 0.947 | Ce 34% |
| 69 | 4.97 to 5.36 | 1.16 | 0.38 | 0.945 | Ce 35% |
| 70 | 5.05 to 5.47 | 1.12 | 0.50 | 0.943 | Ce 35% |
| 71 | 5.18 to 5.49 | 1.23 | 0.52 | 0.942 | Ce 36% |
| 72 | 5.27 to 5.53 | 1.25 | 0.41 | 0.940 | Ce 39% |
| 73 | 5.35 to 5.62 | 1.25 | 0.41 | 0.938 | Ce 37% |
| 74 | 5.46 to 5.71 | 1.23 | 0.45 | 0.937 | Ce 37% |
| 75 | 5.54 to 5.75 | 1.29 | 0.42 | 0.935 | Ce 39% |
| 76 | 5.64 to 5.81 | 1.34 | 0.36 | 0.933 | Ce 38% |
| 77 | 5.70 to 5.86 | 1.27 | 0.39 | 0.932 | Ce 38% |
| 78 | 5.78 to 5.94 | 1.30 | 0.39 | 0.930 | Ce 39% |
| 79 | 5.83 to 6.03 | 1.25 | 0.38 | 0.928 | O 39% |
| 80 | 5.92 to 6.10 | 1.39 | 0.26 | 0.926 | Ce 40% |
| 81 | 6.00 to 6.18 | 1.34 | 0.26 | 0.924 | O 39% |
| 82 | 6.06 to 6.27 | 1.35 | 0.24 | 0.923 | Ce 39% |
| 83 | 6.09 to 6.33 | 1.06 | 0.50 | 0.921 | O 44% |
| 84 | 6.15 to 6.37 | 1.14 | 0.35 | 0.920 | O 43% |
| 85 | 6.20 to 6.45 | 1.13 | 0.31 | 0.918 | O 44% |
| 86 | 6.25 to 6.53 | 1.26 | 0.32 | 0.917 | O 43% |
| 87 | 6.30 to 6.58 | 1.21 | 0.27 | 0.915 | O 43% |
| 88 | 6.40 to 6.69 | 1.13 | 0.33 | 0.913 | O 45% |
| 89 | 6.45 to 6.73 | 1.24 | 0.33 | 0.912 | O 46% |
| 90 | 6.49 to 6.81 | 1.30 | 0.40 | 0.910 | O 47% |
| 91 | 6.53 to 6.90 | 1.36 | 0.31 | 0.909 | O 49% |
| 92 | 6.65 to 6.94 | 1.35 | 0.38 | 0.907 | O 53% |
| 93 | 6.70 to 7.00 | 1.33 | 0.29 | 0.905 | O 53% |
| 94 | 6.75 to 7.06 | 1.37 | 0.28 | 0.903 | O 54% |
| 95 | 6.81 to 7.14 | 1.31 | 0.25 | 0.902 | O 56% |
| 96 | 6.86 to 7.23 | 1.30 | 0.24 | 0.899 | O 56% |
| 97 | 6.91 to 7.31 | 1.27 | 0.24 | 0.897 | O 58% |
| 98 | 6.98 to 7.43 | 1.27 | 0.26 | 0.895 | O 58% |
| 99 | 7.10 to 7.54 | 1.23 | 0.24 | 0.892 | O 64% |
| 100 | 7.22 to 7.59 | 1.20 | 0.24 | 0.890 | O 60% |
| 101 | 7.27 to 7.70 | 1.17 | 0.29 | 0.888 | O 67% |
| 102 | 7.35 to 7.77 | 1.27 | 0.25 | 0.885 | O 71% |
| 103 | 7.43 to 7.88 | 1.32 | 0.21 | 0.883 | O 73% |
| 104 | 7.51 to 7.96 | 1.35 | 0.24 | 0.880 | O 75% |
| 105 | 7.58 to 8.08 | 1.20 | 0.26 | 0.877 | O 77% |
| 106 | 7.70 to 8.14 | 1.14 | 0.26 | 0.875 | O 77% |
| 107 | 7.80 to 8.22 | 1.23 | 0.18 | 0.872 | O 78% |
| 108 | 7.86 to 8.40 | 1.22 | 0.20 | 0.870 | O 78% |
| 109 | 7.97 to 8.47 | 1.24 | 0.21 | 0.867 | O 81% |
| 110 | 8.05 to 8.51 | 1.24 | 0.22 | 0.864 | O 81% |
| 111 | 8.14 to 8.63 | 1.26 | 0.17 | 0.862 | O 83% |
| 112 | 8.16 to 8.71 | 1.27 | 0.20 | 0.859 | O 82% |
| 113 | 8.31 to 8.78 | 1.22 | 0.23 | 0.857 | O 83% |
| 114 | 8.39 to 8.88 | 1.19 | 0.26 | 0.854 | O 85% |
| 115 | 8.61 to 9.01 | 1.11 | 0.22 | 0.850 | O 87% |
| 116 | 8.73 to 9.11 | 1.13 | 0.23 | 0.847 | O 88% |
| 117 | 8.83 to 9.17 | 1.18 | 0.20 | 0.844 | O 89% |
| 118 | 8.87 to 9.32 | 1.09 | 0.28 | 0.841 | O 89% |
| 119 | 8.99 to 9.45 | 1.10 | 0.20 | 0.838 | O 89% |
| 120 | 9.07 to 9.72 | 1.11 | 0.20 | 0.835 | O 89% |
| 121 | 9.14 to 9.78 | 1.07 | 0.18 | 0.831 | O 89% |
| 122 | 9.25 to 9.91 | 1.12 | 0.20 | 0.828 | O 90% |
| 123 | 9.37 to 9.98 | 1.10 | 0.17 | 0.825 | O 90% |
| 124 | 9.44 to 10.05 | 1.13 | 0.21 | 0.821 | O 91% |
| 125 | 9.51 to 10.13 | 1.21 | 0.18 | 0.818 | O 92% |
| 126 | 9.60 to 10.23 | 1.07 | 0.23 | 0.815 | O 92% |
| 127 | 9.67 to 10.39 | 1.06 | 0.19 | 0.811 | O 92% |
| 128 | 9.76 to 10.45 | 1.08 | 0.18 | 0.807 | O 93% |
| 129 | 9.88 to 10.57 | 1.09 | 0.22 | 0.803 | O 93% |
| 130 | 10.05 to 10.67 | 1.10 | 0.24 | 0.798 | O 93% |
| 131 | 10.18 to 10.73 | 0.94 | 0.21 | 0.793 | O 93% |
| 132 | 10.45 to 10.84 | 1.05 | 0.22 | 0.788 | O 93% |
| 133 | 10.61 to 10.96 | 1.02 | 0.14 | 0.784 | O 93% |
| 134 | 10.78 to 11.07 | 1.02 | 0.16 | 0.780 | O 93% |
| 135 | 10.97 to 11.25 | 1.03 | 0.18 | 0.774 | O 93% |
| 136 | 11.12 to 11.43 | 0.97 | 0.25 | 0.769 | O 94% |
| 137 | 11.20 to 11.55 | 0.98 | 0.19 | 0.764 | O 95% |
| 138 | 11.36 to 11.73 | 0.98 | 0.20 | 0.760 | O 95% |
| 139 | 11.43 to 11.86 | 1.03 | 0.22 | 0.755 | O 94% |
| 140 | 11.51 to 11.96 | 0.92 | 0.17 | 0.750 | O 94% |
| 141 | 11.71 to 12.10 | 0.92 | 0.18 | 0.746 | O 95% |
| 142 | 11.77 to 12.21 | 0.96 | 0.18 | 0.741 | O 96% |
| 143 | 11.88 to 12.30 | 0.96 | 0.17 | 0.738 | O 95% |
| 144 | 11.94 to 12.45 | 0.93 | 0.16 | 0.734 | O 96% |
| 145 | 12.01 to 12.52 | 0.88 | 0.12 | 0.729 | O 97% |
| 146 | 12.18 to 12.61 | 0.90 | 0.15 | 0.726 | O 97% |
| 147 | 12.24 to 12.70 | 0.92 | 0.17 | 0.722 | O 97% |
| 148 | 12.44 to 12.78 | 0.91 | 0.19 | 0.718 | O 97% |
| 149 | 12.56 to 12.86 | 0.85 | 0.16 | 0.715 | O 97% |
| 150 | 12.64 to 13.02 | 0.91 | 0.18 | 0.711 | O 96% |
| 151 | 12.86 to 13.07 | 0.93 | 0.17 | 0.707 | O 97% |
| 152 | 12.94 to 13.18 | 1.00 | 0.19 | 0.704 | O 97% |
| 153 | 13.05 to 13.25 | 0.99 | 0.16 | 0.701 | O 97% |
| 154 | 13.14 to 13.36 | 0.97 | 0.14 | 0.697 | O 97% |
| 155 | 13.25 to 13.60 | 1.05 | 0.13 | 0.692 | O 97% |
| 156 | 13.33 to 13.69 | 1.07 | 0.18 | 0.689 | O 97% |
| 157 | 13.38 to 13.74 | 1.06 | 0.19 | 0.685 | O 97% |
| 158 | 13.50 to 13.84 | 1.02 | 0.11 | 0.682 | O 98% |
| 159 | 13.64 to 13.88 | 1.03 | 0.11 | 0.678 | O 98% |
| 160 | 13.77 to 13.95 | 1.00 | 0.12 | 0.674 | O 97% |
| 161 | 13.84 to 14.01 | 0.90 | 0.17 | 0.671 | O 97% |
| 162 | 13.92 to 14.07 | 0.91 | 0.21 | 0.669 | O 96% |
| 163 | 14.01 to 14.16 | 0.90 | 0.19 | 0.666 | O 96% |
| 164 | 14.08 to 14.24 | 0.87 | 0.16 | 0.664 | O 96% |
| 165 | 14.14 to 14.31 | 0.85 | 0.28 | 0.661 | O 97% |
| 166 | 14.24 to 14.43 | 0.91 | 0.24 | 0.657 | O 96% |
| 167 | 14.33 to 14.86 | 0.83 | 0.22 | 0.652 | O 95% |
| 168 | 14.43 to 15.05 | 0.94 | 0.24 | 0.644 | O 95% |
| 169 | 14.65 to 15.44 | 1.18 | 0.15 | 0.632 | O 94% |
| 170 | 14.73 to 15.55 | 1.10 | 0.09 | 0.622 | O 94% |
| 171 | 15.36 to 15.84 | 1.05 | 0.15 | 0.610 | O 94% |
| 172 | 15.66 to 15.96 | 1.26 | 0.25 | 0.601 | O 93% |
| 173 | 15.92 to 16.45 | 1.09 | 0.20 | 0.589 | O 93% |
| 174 | 16.09 to 16.58 | 0.98 | 0.10 | 0.582 | O 94% |
| 175 | 16.32 to 16.78 | 0.89 | 0.10 | 0.576 | O 95% |
| 176 | 16.41 to 16.89 | 0.84 | 0.07 | 0.571 | O 95% |
| 177 | 16.44 to 17.03 | 0.82 | 0.07 | 0.567 | O 95% |
| 178 | 16.64 to 17.12 | 0.85 | 0.10 | 0.561 | O 96% |
| 179 | 16.69 to 17.23 | 0.87 | 0.11 | 0.556 | O 96% |
| 180 | 16.96 to 17.34 | 0.85 | 0.05 | 0.552 | O 95% |
| 181 | 17.09 to 17.45 | 0.82 | 0.07 | 0.547 | O 95% |
| 182 | 17.15 to 17.53 | 0.83 | 0.09 | 0.544 | O 96% |
| 183 | 17.30 to 17.71 | 0.83 | 0.11 | 0.539 | O 96% |
| 184 | 17.51 to 17.84 | 0.86 | 0.13 | 0.534 | O 96% |
| 185 | 17.67 to 18.03 | 0.87 | 0.10 | 0.529 | O 96% |
| 186 | 17.82 to 18.13 | 0.84 | 0.12 | 0.524 | O 96% |
| 187 | 17.96 to 18.29 | 0.82 | 0.10 | 0.520 | O 95% |
| 188 | 18.08 to 18.40 | 0.84 | 0.15 | 0.515 | O 94% |
| 189 | 18.18 to 18.68 | 0.90 | 0.19 | 0.508 | O 95% |
| 190 | 18.63 to 18.81 | 0.77 | 0.14 | 0.498 | O 96% |
| 191 | 18.99 to 19.17 | 0.62 | 0.19 | 0.484 | O 97% |
| 192 | 19.10 to 19.46 | 0.93 | 0.20 | 0.479 | O 98% |

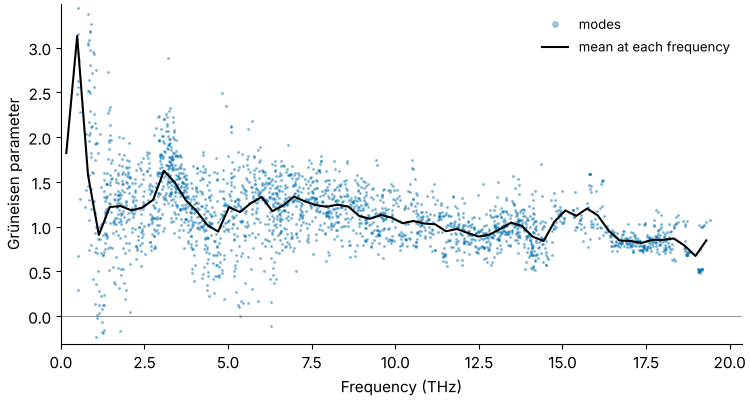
The volume Grüneisen parameters of 2,500 modes of S33 picked at random from the mesh, of which 32 lie outside the plot. A positive one softens as the crystal swells. Modes with a negative one hold 1.3% of the heat capacity at 300 K.

#### Expansion to first order

Warming at a fixed cell builds up a thermal pressure, positive in compression, whose slope with temperature is Σ c·γᵢ/V over the modes, where c is a mode's heat capacity. Letting the cell yield turns that into α = S·Σ c·γ/V. At 300 K, Cv = 2.5286 k per atom and V = 14.694 Å³ per atom, so Cv/V = 2.3759 MPa/K.

| Direction | γ, weighted by heat capacity | Thermal pressure's slope (MPa/K) | α (10⁻⁶/K) |
| --- | --- | --- | --- |
| xx | 1.640 | 3.896 | 19.11 |
| yy | 0.955 | 2.269 | −2.82 |
| zz | 0.962 | 2.286 | 12.59 |
| yz | −0.196 | −0.465 | −21.92 |
| xz | −0.206 | −0.490 | −13.38 |
| xy | 0.147 | 0.349 | 4.36 |

The first three add up to a volume coefficient of 28.9×10⁻⁶/K, and the shears are engineering strains. The tensor's principal values are −8.6, 11.8, 25.7×10⁻⁶/K. Zero-point motion alone swells the static cell by 0.57% in volume. The heat capacity at constant pressure adds T·V·α·C·α, which is 0.0368 k per atom at 300 K.

| T (K) | γ = αBV/Cv | α along a (10⁻⁶/K) | along b | along c | α volume | Volume over the static one (%) | Cp (J/(K mol of atoms)) |
| --- | --- | --- | --- | --- | --- | --- | --- |
| 30 | 1.622 | 7.85 | −8.25 | 9.21 | 6.04 | 0.577 | 2.870 |
| 40 | 1.480 | 9.06 | −8.40 | 10.32 | 8.00 | 0.585 | 4.166 |
| 50 | 1.388 | 10.12 | −8.27 | 11.06 | 9.81 | 0.593 | 5.451 |
| 75 | 1.257 | 12.39 | −7.53 | 12.22 | 13.76 | 0.623 | 8.447 |
| 100 | 1.189 | 14.12 | −6.68 | 13.02 | 17.03 | 0.662 | 11.059 |
| 125 | 1.148 | 15.42 | −5.87 | 13.69 | 19.74 | 0.708 | 13.294 |
| 150 | 1.120 | 16.41 | −5.16 | 14.27 | 21.97 | 0.760 | 15.179 |
| 200 | 1.086 | 17.75 | −4.06 | 15.18 | 25.26 | 0.879 | 18.042 |
| 250 | 1.068 | 18.56 | −3.30 | 15.81 | 27.43 | 1.011 | 19.989 |
| 300 | 1.056 | 19.08 | −2.78 | 16.24 | 28.89 | 1.152 | 21.329 |
| 350 | 1.049 | 19.43 | −2.42 | 16.53 | 29.89 | 1.299 | 22.277 |
| 400 | 1.044 | 19.67 | −2.16 | 16.75 | 30.60 | 1.450 | 22.971 |
| 450 | 1.040 | 19.84 | −1.97 | 16.90 | 31.11 | 1.604 | 23.495 |
| 500 | 1.038 | 19.97 | −1.83 | 17.02 | 31.49 | 1.761 | 23.904 |
| 600 | 1.034 | 20.14 | −1.63 | 17.18 | 32.02 | 2.079 | 24.502 |
| 700 | 1.032 | 20.25 | −1.51 | 17.28 | 32.35 | 2.401 | 24.926 |
| 800 | 1.031 | 20.32 | −1.43 | 17.34 | 32.56 | 2.725 | 25.251 |
| 900 | 1.030 | 20.37 | −1.37 | 17.39 | 32.72 | 3.052 | 25.516 |
| 1000 | 1.029 | 20.40 | −1.33 | 17.42 | 32.83 | 3.380 | 25.743 |

Under 30 K the mesh is too coarse for the few modes that count.

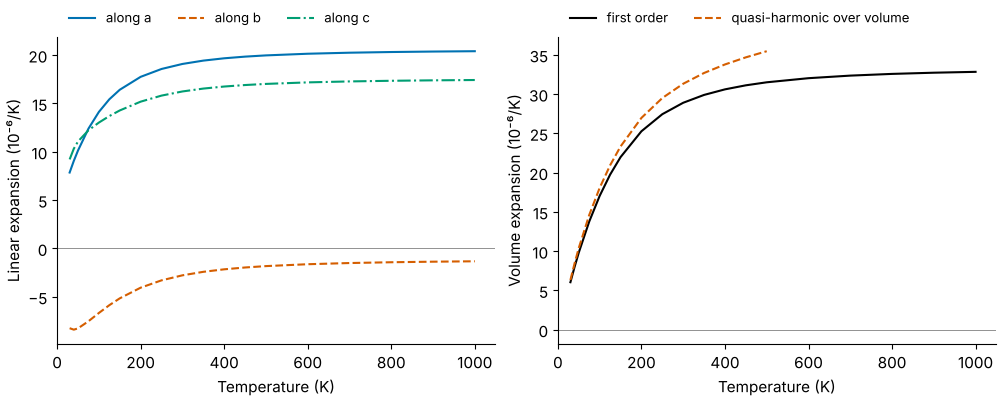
The coefficients of thermal expansion of S33, along the conventional cell's axes to first order (left) and of its volume (right). The quasi-harmonic curve ends where its least free energy leaves the volumes in the fit, or at 1,000 K.

#### The quasi-harmonic approximation over volume

At each of these volumes the cell's shape and the atoms were relaxed in the static potential, and the phonons were calculated again. Energies are in meV per atom, the static one being measured from the static minimum.

| Change (%) | Volume (Å³/atom) | Static energy | Static pressure (GPa) | Lowest mode (THz) | Mean (THz) | Phonons' free energy at 0 K | 300 K | 600 K | 900 K | In the fit |
| --- | --- | --- | --- | --- | --- | --- | --- | --- | --- | --- |
| −3.5 | 14.179 | 5.36 | 3.473 | 0.21 | 8.403 | 52.13 | 10.20 | −98.70 | −245.73 | yes |
| −2.0 | 14.400 | 1.69 | 1.890 | 0.20 | 8.280 | 51.36 | 8.86 | −101.07 | −249.19 | yes |
| −1.0 | 14.547 | 0.41 | 0.909 | 0.20 | 8.198 | 50.86 | 7.88 | −102.83 | −251.77 | yes |
| 0.0 | 14.694 | 0.00 | 0.000 | 0.19 | 8.120 | 50.37 | 6.84 | −104.72 | −254.55 | yes |
| 1.0 | 14.841 | 0.39 | −0.835 | 0.19 | 8.049 | 49.93 | 5.95 | −106.33 | −256.91 | yes |
| 2.0 | 14.987 | 1.51 | −1.603 | 0.19 | 7.981 | 49.51 | 5.11 | −107.84 | −259.12 | yes |
| 3.5 | 15.208 | 4.43 | −2.605 | 0.82i | 7.883 | 48.91 | 4.26 | −109.00 | −260.52 | no |
| 5.0 | 15.428 | 8.58 | −3.407 | 0.78i | 7.812 | 48.47 | 3.25 | −110.90 | −263.36 | no |
| 7.0 | 15.722 | 15.06 | −2.807 | 0.96i | 7.898 | 49.01 | 3.99 | −109.56 | −261.34 | no |
| 9.5 | 16.090 | 21.47 | −2.765 | 0.56i | 7.918 | 49.12 | 3.45 | −110.89 | −263.52 | no |

Modes that are imaginary or under 0.1 THz are left out of the sums, and take their entropy with them. So the fit uses the longest run of volumes round the static one in which a real lowest mode keeps a third of its frequency, the share that is left out changes by under 0.05%, the cell relaxed, and the results lie on smooth curves.

The static energy is fitted by a third-order Birch–Murnaghan curve, which gives the calculated pressures within 0.02 GPa, and the phonons' free energy by a parabola, which misses it at 300 K by at most 0.070 meV per atom. Their sum F is least at the equilibrium volume. There B = V·∂²F/∂V², α = (∂s/∂V)/B with s the entropy, and Cp = Cv + T·V·B·α².

| T (K) | Volume (Å³/atom) | B (GPa) | α volume (10⁻⁶/K) | The same to first order | Cp (J/(K mol of atoms)) |
| --- | --- | --- | --- | --- | --- |
| 0 | 14.7786 | 86.1 | 0.0 | 0.0 | 0.000 |
| 50 | 14.7824 | 85.7 | 10.4 | 9.8 | 5.478 |
| 75 | 14.7871 | 85.4 | 14.6 | 13.8 | 8.478 |
| 100 | 14.7931 | 85.0 | 18.0 | 17.0 | 11.091 |
| 125 | 14.8004 | 84.6 | 20.9 | 19.7 | 13.325 |
| 150 | 14.8085 | 84.2 | 23.3 | 22.0 | 15.205 |
| 200 | 14.8273 | 83.3 | 27.0 | 25.3 | 18.054 |
| 250 | 14.8483 | 82.4 | 29.5 | 27.4 | 19.982 |
| 300 | 14.8709 | 81.5 | 31.3 | 28.9 | 21.303 |
| 350 | 14.8948 | 80.6 | 32.7 | 29.9 | 22.232 |
| 400 | 14.9194 | 79.7 | 33.8 | 30.6 | 22.909 |
| 450 | 14.9451 | 78.8 | 34.7 | 31.1 | 23.418 |
| 500 | 14.9711 | 77.9 | 35.5 | 31.5 | 23.813 |

By 600 K the least free energy has left the volumes in the fit, and no value is given.

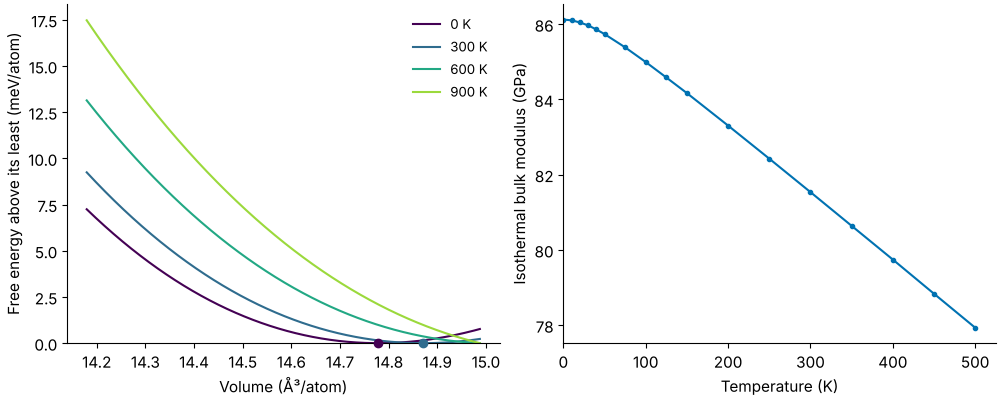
The fitted quasi-harmonic free energy of S33 against volume, each curve measured from its own lowest value, with a dot on each minimum that lies inside the range (left). The bulk modulus is the curvature at the minimum (right).

#### Error bars

The first-order calculation was repeated with a supercell of 1216 atoms, a mesh of 6×6×2 and strains of ±1.0%. Its lowest mode is 0.11 THz. At 300 K the two runs give the following.

| Run | α along a (10⁻⁶/K) | along b | along c | α volume | γ = αBV/Cv | Static B (GPa) | Cp (J/(K mol of atoms)) | Entropy (J/(K mol of atoms)) |
| --- | --- | --- | --- | --- | --- | --- | --- | --- |
| Main | 19.08 | −2.78 | 16.24 | 28.89 | 1.06 | 86.87 | 21.33 | 27.29 |
| Repeated | 20.65 | −3.88 | 17.25 | 31.40 | 1.15 | 87.09 | 21.36 | 27.31 |

The fit over volume was repeated without an outer volume.

| Fit | B (GPa) | α volume (10⁻⁶/K) |
| --- | --- | --- |
| All volumes | 81.54 | 31.31 |
| Without the smallest | 87.02 | 27.51 |

| Value | Source | Arithmetic | Change |
| --- | --- | --- | --- |
| Volume expansion, first order (10⁻⁶/K) | supercell, mesh and strain | 31.40 − 28.89 | 2.51 |
| Volume expansion, first order (10⁻⁶/K) | the two theories | 31.31 − 28.89 | 2.42 |
| Volume expansion, quasi-harmonic over volume (10⁻⁶/K) | the two theories | 28.89 − 31.31 | −2.42 |
| Volume expansion, quasi-harmonic over volume (10⁻⁶/K) | the fit's range | 27.51 − 31.31 | −3.80 |
| Grüneisen parameter, αBV/Cv | supercell, mesh and strain | 1.15 − 1.06 | 0.09 |
| Grüneisen parameter, αBV/Cv | the two theories | 2.42 × 0.0366, which is BV/Cv in 10⁶ K | 0.09 |
| Cp (J/(K mol of atoms)) | supercell, mesh and strain | 21.36 − 21.33 | 0.03 |
| Cp (J/(K mol of atoms)) | the expansion's bar | 2 × 3.49/46.01 × 0.31, which is Cp − Cv; 46.01 is the sum of the principal expansions without their signs | 0.05 |
| Vibrational entropy (J/(K mol of atoms)) | supercell, mesh and strain | 27.31 − 27.29 | 0.02 |
| Static bulk modulus (GPa) | supercell, mesh and strain | 87.09 − 86.87 | 0.22 |
| Bulk modulus, quasi-harmonic over volume (GPa) | the fit's range | 87.02 − 81.54 | 5.48 |

A value's bar is the root of the sum of the squares of its changes, and at least one in the last place that is printed.

### The polymorph's values

| At 300 K | Value | Error bar | The bar covers |
| --- | --- | --- | --- |
| Volume expansion, first order (10⁻⁶/K) | 28.9 | ±3.5 | supercell, mesh and strain; the two theories |
| Volume expansion, quasi-harmonic over volume (10⁻⁶/K) | 31.3 | ±4.5 | the two theories; the fit's range |
| Grüneisen parameter, αBV/Cv | 1.06 | ±0.13 | supercell, mesh and strain; the two theories |
| Cp (J/(K mol of atoms)) | 21.33 | ±0.06 | supercell, mesh and strain; the expansion's bar |
| Vibrational entropy (J/(K mol of atoms)) | 27.29 | ±0.02 | supercell, mesh and strain |
| Static bulk modulus (GPa) | 86.9 | ±0.2 | supercell, mesh and strain |
| Bulk modulus, quasi-harmonic over volume (GPa) | 81.5 | ±5.5 | the fit's range |
| Cp (J/(g K)) | 0.309 | ±0.001 | supercell, mesh and strain; the expansion's bar |
| Debye temperature of the hot limit, from the mean square frequency (K) | 595 | not calculated | nothing |

The linear expansion of S33 at 300 K, to first order and in 10⁻⁶/K, is:

| Run | Along a | Along b | Along c | Least principal value | Middle | Greatest |
| --- | --- | --- | --- | --- | --- | --- |
| Main | 19.1 | −2.8 | 16.2 | −8.6 | 11.8 | 25.7 |
| Repeated with other settings | 20.7 | −3.9 | 17.2 | −7.0 | 13.5 | 24.9 |

As a test, six supercells were drawn from the harmonic phonons' own distribution of displacements, with zero-point motion. This is the rms force that the harmonic constants miss in them, as a share of the whole, at the first of 100, 300 and 600 K where it passes 40%. The test's supercell is smaller than the phonons', and has harmonic constants of its own. A large share need not shift an element's mean frequency much.

| T (K) | All atoms of S33 | O | Zn | Ce | Tl |
| --- | --- | --- | --- | --- | --- |
| 300 | 37% | 34% | 39% | 28% | 70% |
| 600 | 72% | 69% | 52% | 42% | 95% |

No bar covers anharmonicity beyond the quasi-harmonic level or the functional's error. In S33 72% of the rms force at 600 K isn't harmonic, so its values at that temperature and above are rough. For Tl in S33 70% of the rms force isn't harmonic at 300 K, so that element's motion is rough from there. No separate long-range electric term is added to the phonons, so the splitting of longitudinal from transverse optical modes is missing at Γ and rough near it. Values above room temperature assume that the phase survives.

The route over volume fits a parabola to the phonons' free energy and entropy. On the same volumes, other polynomials give:

| T (K) | Fit | Volume expansion (10⁻⁶/K) | Bulk modulus (GPa) |
| --- | --- | --- | --- |
| 300 | Parabola, as above | 31.3 | 81.5 |
| 300 | Cubic | 24.8 | 95.7 |
| 300 | Quartic | 25.5 | 92.6 |
| 400 | Parabola, as above | 33.8 | 79.7 |
| 400 | Cubic | 23.7 | 101.2 |
| 400 | Quartic | 25.3 | 95.3 |

So these quasi-harmonic values hang on the fit's order, which no bar covers. The higher orders also follow the noise more, so they don't replace the parabola's.

## Thermal conductivity of the lattice of polymorph S33

The phonons here are calculated in the learned interatomic potential that was used for the structure search.

Phonons carry heat in two ways. Each mode travels as a particle until it is scattered, which gives κ = Σ c·v·v·τ/V from its heat capacity c, group velocity v and lifetime τ. Where branches lie closer together than their widths, heat also passes between them like a wave. That second part, the coherence, comes from the terms of the Green–Kubo formula that join two different branches at one wave vector, each weighted by a Lorentzian of their difference in frequency with the sum of their widths. It is negligible in simple crystals, but its share grows with temperature, and it can dominate in large or soft cells. Both need the modes' widths, and so the cubic part of the energy.

### Polymorph S33

The structure (64 atoms in the primitive cell) is at rest in the potential, and its harmonic constants come from a supercell of 2752 atoms.

#### How anharmonic it is

Six supercells were drawn at each temperature from the harmonic phonons' own distribution of displacements, with zero-point motion and without modes under 0.3 THz. The measure is the rms of the force that the harmonic constants miss, over the rms of the whole force. The test's supercell is smaller than the phonons', and has harmonic constants of its own. Perturbation theory is taken here to be rough where that passes 0.4.

| T (K) | All atoms | O | Zn | Ce | Tl |
| --- | --- | --- | --- | --- | --- |
| 100 | 0.206 | 0.185 | 0.272 | 0.195 | 0.381 |
| 300 | 0.365 | 0.340 | 0.387 | 0.279 | 0.700 |
| 600 | 0.717 | 0.689 | 0.519 | 0.423 | 0.947 |

#### Third-order force constants

Each atom of the primitive cell was moved by ±0.03 Å along each axis, together with each atom within 5.31 Å of it, in a supercell of 256 atoms. That took 94,392 supercells. From the force F on a third atom, Φ = −[F(+,+) − F(+,−) − F(−,+) + F(−,−)]/(4h²), where h is the step. The constants were kept for the 52,936 ordered sets of three atoms, the first in the primitive cell, that all lie within that range of one another. They should not depend on the order of the three, and averaging over the orders changed them by 1.04%. They should also sum to zero over any one atom, since moving the whole crystal costs nothing. The cut-off breaks that rule slightly, and restoring it changed them by 2.18%.

#### Widths

A mode decays into two others, or merges with one, at a rate given by the golden rule, and its width is that rate over 2π. The sum runs over a mesh of 75 wave vectors, of which 38 are distinct, with tetrahedra for the conservation of energy. Natural isotopes add a width that doesn't depend on temperature. Widths here are full widths in THz, and a lifetime is τ = 1/(2π × width). These are the optical modes at Γ. The rule fails for a mode that is wider than its frequency, and overstates the isotopes' width in a flat branch. No separate long-range electric term is added to the phonons, so the splitting of longitudinal from transverse optical modes is missing at Γ and rough near it.

| Mode | THz | Width at 100 K | 300 K | 600 K | From isotopes | Lifetime at 300 K (ps) |
| --- | --- | --- | --- | --- | --- | --- |
| 4 | 0.53 | 0.0480 | 0.1522 | 0.3066 | 0.0000 | 1.05 |
| 5 | 0.63 | 0.1469 | 0.4538 | overdamped | 0.0000 | 0.351 |
| 6 | 0.84 | 0.0468 | 0.1483 | 0.2987 | 0.0000 | 1.07 |
| 7 | 0.92 | 0.0572 | 0.1789 | 0.3598 | 0.0000 | 0.889 |
| 8 | 1.00 | 0.0487 | 0.1534 | 0.3086 | 0.0000 | 1.04 |
| 9 | 1.06 | 0.0885 | 0.2703 | 0.5420 | 0.0000 | 0.589 |
| 10 | 1.15 | 0.0497 | 0.1546 | 0.3109 | 0.0000 | 1.03 |
| 11 | 1.17 | 0.0218 | 0.0706 | 0.1428 | 0.0000 | 2.25 |
| 12 | 1.25 | 0.0627 | 0.1955 | 0.3931 | 0.0000 | 0.814 |
| 13 | 1.29 | 0.0874 | 0.2685 | 0.5388 | 0.0000 | 0.593 |
| 14 | 1.32 | 0.0562 | 0.1757 | 0.3536 | 0.0001 | 0.905 |
| 15 | 1.46 | 0.0292 | 0.0986 | 0.2004 | 0.0000 | 1.61 |
| 16 | 1.49 | 0.0537 | 0.1674 | 0.3366 | 0.0000 | 0.951 |
| 17 | 1.57 | 0.0400 | 0.1273 | 0.2567 | 0.0000 | 1.25 |
| 18 | 1.61 | 0.0521 | 0.1621 | 0.3260 | 0.0001 | 0.981 |
| 19 | 1.69 | 0.0501 | 0.1671 | 0.3393 | 0.0001 | 0.952 |
| 20 | 1.73 | 0.0574 | 0.1803 | 0.3633 | 0.0001 | 0.882 |
| 21 | 1.84 | 0.1219 | 0.3754 | 0.7543 | 0.0001 | 0.424 |
| 22 | 1.89 | 0.0823 | 0.2568 | 0.5169 | 0.0001 | 0.620 |
| 23 | 1.92 | 0.0646 | 0.2077 | 0.4192 | 0.0001 | 0.766 |
| 24 | 1.96 | 0.0540 | 0.1753 | 0.3546 | 0.0002 | 0.907 |
| 25 | 1.97 | 0.0482 | 0.1548 | 0.3127 | 0.0001 | 1.03 |
| 26 | 2.16 | 0.0524 | 0.1661 | 0.3350 | 0.0001 | 0.958 |
| 27 | 2.39 | 0.0905 | 0.2812 | 0.5656 | 0.0003 | 0.565 |
| 28 | 2.52 | 0.1593 | 0.4932 | 0.9919 | 0.0002 | 0.323 |
| 29 | 2.63 | 0.0678 | 0.2181 | 0.4412 | 0.0002 | 0.729 |
| 30 | 2.67 | 0.3181 | 0.9824 | 1.9751 | 0.0004 | 0.162 |
| 31 | 2.84 | 0.0423 | 0.1517 | 0.3113 | 0.0003 | 1.05 |
| 32 | 2.93 | 0.0509 | 0.1785 | 0.3653 | 0.0005 | 0.889 |
| 33 | 2.97 | 0.1103 | 0.3557 | 0.7199 | 0.0003 | 0.447 |
| 34 | 3.01 | 0.0873 | 0.2970 | 0.6051 | 0.0009 | 0.534 |
| 35 | 3.03 | 0.0879 | 0.3048 | 0.6237 | 0.0013 | 0.520 |
| 36 | 3.08 | 0.0436 | 0.1549 | 0.3176 | 0.0012 | 1.02 |
| 37 | 3.15 | 0.0364 | 0.1382 | 0.2861 | 0.0003 | 1.15 |
| 38 | 3.20 | 0.0723 | 0.2655 | 0.5475 | 0.0002 | 0.599 |
| 39 | 3.23 | 0.0930 | 0.3170 | 0.6464 | 0.0009 | 0.501 |
| 40 | 3.26 | 0.0345 | 0.1387 | 0.2896 | 0.0003 | 1.15 |
| 41 | 3.29 | 0.0464 | 0.1721 | 0.3557 | 0.0003 | 0.923 |
| 42 | 3.37 | 0.0973 | 0.3423 | 0.7026 | 0.0008 | 0.464 |
| 43 | 3.42 | 0.0670 | 0.2370 | 0.4867 | 0.0011 | 0.669 |
| 44 | 3.45 | 0.1257 | 0.4101 | 0.8308 | 0.0029 | 0.385 |
| 45 | 3.52 | 0.0409 | 0.1495 | 0.3091 | 0.0082 | 1.01 |
| 46 | 3.54 | 0.0841 | 0.2882 | 0.5895 | 0.0004 | 0.551 |
| 47 | 3.56 | 0.0565 | 0.2060 | 0.4260 | 0.0053 | 0.753 |
| 48 | 3.68 | 0.2114 | 0.6872 | 1.3910 | 0.0025 | 0.231 |
| 49 | 3.75 | 0.1129 | 0.4160 | 0.8613 | 0.0006 | 0.382 |
| 50 | 3.81 | 0.1136 | 0.3799 | 0.7739 | 0.0024 | 0.416 |
| 51 | 3.82 | 0.2769 | 0.8832 | 1.7824 | 0.0013 | 0.180 |
| 52 | 3.92 | 0.0608 | 0.2198 | 0.4534 | 0.0009 | 0.721 |
| 53 | 3.95 | 0.0611 | 0.2135 | 0.4379 | 0.0007 | 0.743 |
| 54 | 3.96 | 0.1302 | 0.4369 | 0.8897 | 0.0013 | 0.363 |
| 55 | 3.99 | 0.0478 | 0.1783 | 0.3703 | 0.0015 | 0.885 |
| 56 | 4.00 | 0.1784 | 0.5831 | 1.1826 | 0.0014 | 0.272 |
| 57 | 4.04 | 0.0530 | 0.1950 | 0.4043 | 0.0017 | 0.809 |
| 58 | 4.15 | 0.1000 | 0.3415 | 0.6975 | 0.0027 | 0.462 |
| 59 | 4.17 | 0.1032 | 0.3459 | 0.7055 | 0.0020 | 0.457 |
| 60 | 4.19 | 0.1022 | 0.3471 | 0.7092 | 0.0036 | 0.454 |
| 61 | 4.28 | 0.0875 | 0.3011 | 0.6168 | 0.0034 | 0.523 |
| 62 | 4.35 | 0.1307 | 0.4182 | 0.8463 | 0.0025 | 0.378 |
| 63 | 4.40 | 0.0735 | 0.2614 | 0.5394 | 0.0023 | 0.604 |
| 64 | 4.49 | 0.0974 | 0.3357 | 0.6881 | 0.0043 | 0.468 |
| 65 | 4.53 | 0.0807 | 0.2805 | 0.5758 | 0.0024 | 0.563 |
| 66 | 4.65 | 0.2222 | 0.7239 | 1.4700 | 0.0031 | 0.219 |
| 67 | 4.66 | 0.1371 | 0.4802 | 0.9912 | 0.0021 | 0.330 |
| 68 | 4.73 | 0.0898 | 0.3453 | 0.7245 | 0.0015 | 0.459 |
| 69 | 4.98 | 0.1928 | 0.6241 | 1.2666 | 0.0019 | 0.254 |
| 70 | 5.05 | 0.1467 | 0.5054 | 1.0387 | 0.0019 | 0.314 |
| 71 | 5.19 | 0.1162 | 0.3915 | 0.8017 | 0.0038 | 0.403 |
| 72 | 5.33 | 0.1010 | 0.3678 | 0.7641 | 0.0010 | 0.432 |
| 73 | 5.42 | 0.1749 | 0.5750 | 1.1744 | 0.0023 | 0.276 |
| 74 | 5.45 | 0.2113 | 0.6861 | 1.3957 | 0.0018 | 0.231 |
| 75 | 5.57 | 0.2687 | 0.8466 | 1.7155 | 0.0013 | 0.188 |
| 76 | 5.69 | 0.1653 | 0.6067 | 1.2643 | 0.0018 | 0.262 |
| 77 | 5.79 | 0.2152 | 0.7083 | 1.4468 | 0.0084 | 0.222 |
| 78 | 5.85 | 0.1820 | 0.6041 | 1.2373 | 0.0009 | 0.263 |
| 79 | 5.95 | 0.2023 | 0.6542 | 1.3332 | 0.0006 | 0.243 |
| 80 | 5.99 | 0.2471 | 0.8003 | 1.6320 | 0.0011 | 0.199 |
| 81 | 6.04 | 0.1621 | 0.5288 | 1.0791 | 0.0018 | 0.300 |
| 82 | 6.15 | 0.1642 | 0.5501 | 1.1307 | 0.0008 | 0.289 |
| 83 | 6.22 | 0.3480 | 1.0744 | 2.1672 | 0.0006 | 0.148 |
| 84 | 6.30 | 0.1800 | 0.5859 | 1.1972 | 0.0020 | 0.271 |
| 85 | 6.33 | 0.2968 | 0.9283 | 1.8812 | 0.0011 | 0.171 |
| 86 | 6.43 | 0.1242 | 0.4232 | 0.8731 | 0.0029 | 0.373 |
| 87 | 6.47 | 0.1978 | 0.6383 | 1.3042 | 0.0009 | 0.249 |
| 88 | 6.50 | 0.1302 | 0.4459 | 0.9224 | 0.0029 | 0.355 |
| 89 | 6.55 | 0.1148 | 0.3959 | 0.8193 | 0.0128 | 0.389 |
| 90 | 6.67 | 0.1426 | 0.5085 | 1.0651 | 0.0050 | 0.310 |
| 91 | 6.76 | 0.1319 | 0.4685 | 0.9750 | 0.0019 | 0.338 |
| 92 | 6.82 | 0.1727 | 0.5785 | 1.1946 | 0.0020 | 0.274 |
| 93 | 6.84 | 0.2623 | 0.8256 | 1.6784 | 0.0016 | 0.192 |
| 94 | 6.90 | 0.1661 | 0.6271 | 1.3232 | 0.0011 | 0.253 |
| 95 | 6.98 | 0.1596 | 0.5305 | 1.0934 | 0.0028 | 0.298 |
| 96 | 7.03 | 0.1746 | 0.5495 | 1.1225 | 0.0018 | 0.289 |
| 97 | 7.18 | 0.1661 | 0.5778 | 1.2001 | 0.0011 | 0.275 |
| 98 | 7.21 | 0.1403 | 0.4776 | 0.9911 | 0.0033 | 0.331 |
| 99 | 7.30 | 0.2022 | 0.6503 | 1.3286 | 0.0007 | 0.244 |
| 100 | 7.39 | 0.1572 | 0.5098 | 1.0505 | 0.0022 | 0.311 |
| 101 | 7.44 | 0.1498 | 0.5186 | 1.0827 | 0.0043 | 0.304 |
| 102 | 7.51 | 0.1370 | 0.4426 | 0.9106 | 0.0010 | 0.359 |
| 103 | 7.58 | 0.1479 | 0.5063 | 1.0494 | 0.0011 | 0.314 |
| 104 | 7.69 | 0.1732 | 0.5706 | 1.1758 | 0.0012 | 0.278 |
| 105 | 7.94 | 0.2605 | 0.8051 | 1.6354 | 0.0011 | 0.197 |
| 106 | 7.97 | 0.1161 | 0.4023 | 0.8388 | 0.0007 | 0.395 |
| 107 | 8.02 | 0.1713 | 0.5477 | 1.1250 | 0.0015 | 0.290 |
| 108 | 8.20 | 0.1315 | 0.4542 | 0.9436 | 0.0007 | 0.350 |
| 109 | 8.24 | 0.1165 | 0.3944 | 0.8198 | 0.0006 | 0.403 |
| 110 | 8.29 | 0.1921 | 0.6249 | 1.2887 | 0.0011 | 0.254 |
| 111 | 8.45 | 0.1936 | 0.6126 | 1.2567 | 0.0006 | 0.260 |
| 112 | 8.47 | 0.2044 | 0.6653 | 1.3705 | 0.0010 | 0.239 |
| 113 | 8.53 | 0.1671 | 0.5370 | 1.1071 | 0.0007 | 0.296 |
| 114 | 8.66 | 0.2084 | 0.6386 | 1.3002 | 0.0007 | 0.249 |
| 115 | 8.80 | 0.1850 | 0.6058 | 1.2516 | 0.0010 | 0.262 |
| 116 | 9.00 | 0.1757 | 0.5533 | 1.1371 | 0.0010 | 0.287 |
| 117 | 9.13 | 0.1894 | 0.6129 | 1.2686 | 0.0013 | 0.259 |
| 118 | 9.29 | 0.2253 | 0.6863 | 1.3982 | 0.0007 | 0.232 |
| 119 | 9.30 | 0.1675 | 0.5281 | 1.0862 | 0.0007 | 0.301 |
| 120 | 9.58 | 0.1822 | 0.5785 | 1.1837 | 0.0019 | 0.274 |
| 121 | 9.67 | 0.1963 | 0.6571 | 1.3702 | 0.0015 | 0.242 |
| 122 | 9.80 | 0.1655 | 0.5156 | 1.0605 | 0.0006 | 0.308 |
| 123 | 10.05 | 0.2494 | 0.7578 | 1.5459 | 0.0007 | 0.210 |
| 124 | 10.07 | 0.1888 | 0.5714 | 1.1738 | 0.0004 | 0.278 |
| 125 | 10.12 | 0.1804 | 0.5455 | 1.1206 | 0.0006 | 0.291 |
| 126 | 10.29 | 0.1491 | 0.4516 | 0.9274 | 0.0005 | 0.352 |
| 127 | 10.42 | 0.1555 | 0.4768 | 0.9786 | 0.0006 | 0.333 |
| 128 | 10.48 | 0.1867 | 0.5565 | 1.1347 | 0.0004 | 0.286 |
| 129 | 10.50 | 0.1865 | 0.5314 | 1.0749 | 0.0004 | 0.299 |
| 130 | 10.53 | 0.2251 | 0.6402 | 1.2952 | 0.0006 | 0.248 |
| 131 | 10.66 | 0.2201 | 0.6197 | 1.2515 | 0.0007 | 0.257 |
| 132 | 10.74 | 0.1786 | 0.5234 | 1.0676 | 0.0004 | 0.304 |
| 133 | 10.87 | 0.1721 | 0.4997 | 1.0157 | 0.0008 | 0.318 |
| 134 | 10.92 | 0.1997 | 0.5644 | 1.1379 | 0.0010 | 0.282 |
| 135 | 11.04 | 0.1651 | 0.4846 | 0.9885 | 0.0008 | 0.328 |
| 136 | 11.18 | 0.1823 | 0.5210 | 1.0548 | 0.0005 | 0.305 |
| 137 | 11.28 | 0.2062 | 0.5473 | 1.0965 | 0.0006 | 0.290 |
| 138 | 11.30 | 0.1694 | 0.4744 | 0.9634 | 0.0007 | 0.335 |
| 139 | 11.38 | 0.1876 | 0.5527 | 1.1330 | 0.0003 | 0.288 |
| 140 | 11.47 | 0.2269 | 0.6131 | 1.2274 | 0.0007 | 0.259 |
| 141 | 11.62 | 0.2157 | 0.5935 | 1.1951 | 0.0012 | 0.268 |
| 142 | 11.72 | 0.1309 | 0.3547 | 0.7147 | 0.0006 | 0.448 |
| 143 | 11.80 | 0.1736 | 0.4660 | 0.9345 | 0.0006 | 0.341 |
| 144 | 11.85 | 0.2070 | 0.5300 | 1.0524 | 0.0011 | 0.300 |
| 145 | 11.96 | 0.2182 | 0.5747 | 1.1486 | 0.0009 | 0.276 |
| 146 | 12.20 | 0.2868 | 0.7578 | 1.5047 | 0.0020 | 0.209 |
| 147 | 12.21 | 0.2496 | 0.6363 | 1.2583 | 0.0009 | 0.250 |
| 148 | 12.41 | 0.2693 | 0.6775 | 1.3407 | 0.0018 | 0.234 |
| 149 | 12.54 | 0.2365 | 0.5945 | 1.1729 | 0.0013 | 0.267 |
| 150 | 12.63 | 0.1736 | 0.4215 | 0.8289 | 0.0037 | 0.374 |
| 151 | 13.02 | 0.1606 | 0.3864 | 0.7582 | 0.0029 | 0.409 |
| 152 | 13.09 | 0.2572 | 0.6437 | 1.2688 | 0.0030 | 0.246 |
| 153 | 13.18 | 0.1794 | 0.4298 | 0.8415 | 0.0018 | 0.369 |
| 154 | 13.26 | 0.2010 | 0.4827 | 0.9457 | 0.0009 | 0.329 |
| 155 | 13.37 | 0.1632 | 0.4011 | 0.7909 | 0.0013 | 0.395 |
| 156 | 13.63 | 0.2154 | 0.5003 | 0.9740 | 0.0023 | 0.317 |
| 157 | 13.68 | 0.2165 | 0.5148 | 1.0061 | 0.0022 | 0.308 |
| 158 | 13.77 | 0.2163 | 0.5273 | 1.0349 | 0.0010 | 0.301 |
| 159 | 13.87 | 0.1613 | 0.3784 | 0.7398 | 0.0024 | 0.418 |
| 160 | 13.90 | 0.1960 | 0.4510 | 0.8779 | 0.0020 | 0.351 |
| 161 | 13.99 | 0.1741 | 0.4114 | 0.8044 | 0.0007 | 0.386 |
| 162 | 14.00 | 0.2059 | 0.4974 | 0.9724 | 0.0022 | 0.319 |
| 163 | 14.02 | 0.1654 | 0.3815 | 0.7425 | 0.0029 | 0.414 |
| 164 | 14.09 | 0.2046 | 0.4745 | 0.9235 | 0.0047 | 0.332 |
| 165 | 14.18 | 0.1847 | 0.4151 | 0.8042 | 0.0029 | 0.381 |
| 166 | 14.27 | 0.3370 | 0.7347 | 1.4147 | 0.0021 | 0.216 |
| 167 | 14.35 | 0.3139 | 0.6899 | 1.3289 | 0.0034 | 0.230 |
| 168 | 15.02 | 0.3067 | 0.6703 | 1.2870 | 0.0007 | 0.237 |
| 169 | 15.35 | 0.3721 | 0.8166 | 1.5673 | 0.0028 | 0.194 |
| 170 | 15.56 | 0.2639 | 0.5678 | 1.0904 | 0.0010 | 0.280 |
| 171 | 15.58 | 0.3427 | 0.7316 | 1.3979 | 0.0005 | 0.217 |
| 172 | 15.74 | 0.4042 | 0.8759 | 1.6776 | 0.0008 | 0.182 |
| 173 | 16.01 | 0.4033 | 0.7886 | 1.4804 | 0.0004 | 0.202 |
| 174 | 16.20 | 0.7434 | 1.6299 | 3.1356 | 0.0029 | 0.0975 |
| 175 | 16.30 | 0.4914 | 0.9372 | 1.7489 | 0.0006 | 0.170 |
| 176 | 16.41 | 0.5615 | 1.0420 | 1.9341 | 0.0010 | 0.153 |
| 177 | 16.49 | 0.5909 | 1.1710 | 2.2035 | 0.0070 | 0.135 |
| 178 | 16.54 | 0.4629 | 0.9311 | 1.7565 | 0.0020 | 0.171 |
| 179 | 16.62 | 0.4717 | 0.8788 | 1.6311 | 0.0011 | 0.181 |
| 180 | 16.94 | 0.4535 | 0.8957 | 1.6825 | 0.0025 | 0.177 |
| 181 | 17.09 | 0.4934 | 0.9966 | 1.8800 | 0.0029 | 0.159 |
| 182 | 17.13 | 0.5044 | 0.9120 | 1.6801 | 0.0020 | 0.174 |
| 183 | 17.28 | 0.4868 | 0.8772 | 1.6143 | 0.0023 | 0.181 |
| 184 | 17.51 | 0.4313 | 0.8392 | 1.5679 | 0.0018 | 0.189 |
| 185 | 17.73 | 0.5549 | 0.9443 | 1.7154 | 0.0002 | 0.168 |
| 186 | 17.99 | 0.4830 | 0.8316 | 1.5128 | 0.0016 | 0.191 |
| 187 | 18.05 | 0.3642 | 0.6318 | 1.1510 | 0.0035 | 0.251 |
| 188 | 18.11 | 0.3388 | 0.6446 | 1.1970 | 0.0048 | 0.245 |
| 189 | 18.19 | 0.4036 | 0.7279 | 1.3380 | 0.0081 | 0.216 |
| 190 | 18.81 | 0.5315 | 0.9193 | 1.6711 | 0.0006 | 0.173 |
| 191 | 19.08 | 0.4146 | 0.6945 | 1.2527 | 0.0449 | 0.215 |
| 192 | 19.47 | 0.3371 | 0.5857 | 1.0619 | 0.0000 | 0.272 |

Over the whole mesh at 300 K, with the branches numbered by frequency and the means weighted by heat capacity:

| Branch | Mean THz | Heat capacity (kJ/(m³ K)) | Mean speed (km/s) | Mean width (THz) | Particle conductivity (mW/(m K)) |
| --- | --- | --- | --- | --- | --- |
| 1 | 0.46 | 14.5 | 0.309 | 0.1800 | 4.6 |
| 2 | 0.56 | 14.5 | 0.286 | 0.2944 | 1.8 |
| 3 | 0.73 | 14.5 | 0.393 | 0.2456 | 1.1 |
| 4 | 0.80 | 14.7 | 0.428 | 0.1569 | 3.7 |
| 5 | 0.87 | 14.7 | 0.306 | 0.2293 | 0.7 |
| 6 | 0.97 | 14.7 | 0.267 | 0.1929 | 0.6 |
| 7 | 1.03 | 14.6 | 0.330 | 0.1910 | 0.8 |
| 8 | 1.10 | 14.6 | 0.245 | 0.3260 | 0.3 |
| 9 | 1.15 | 14.6 | 0.279 | 0.2800 | 0.4 |
| 10 | 1.22 | 14.6 | 0.257 | 0.1959 | 0.5 |
| 11 | 1.28 | 14.6 | 0.273 | 0.1898 | 0.5 |
| 12 | 1.33 | 14.6 | 0.273 | 0.2028 | 0.5 |
| 13 | 1.40 | 14.6 | 0.288 | 0.1706 | 0.7 |
| 14 | 1.45 | 14.6 | 0.249 | 0.1849 | 0.5 |
| 15 | 1.52 | 14.6 | 0.250 | 0.1410 | 0.6 |
| 16 | 1.59 | 14.6 | 0.256 | 0.2053 | 0.4 |
| 17 | 1.66 | 14.6 | 0.314 | 0.1995 | 1.3 |
| 18 | 1.71 | 14.6 | 0.275 | 0.2558 | 0.6 |
| 19 | 1.77 | 14.6 | 0.258 | 0.2874 | 0.4 |
| 20 | 1.84 | 14.6 | 0.335 | 0.2742 | 0.6 |
| 21 | 1.92 | 14.6 | 0.376 | 0.2488 | 0.8 |
| 22 | 1.98 | 14.6 | 0.539 | 0.2040 | 2.3 |
| 23 | 2.05 | 14.6 | 0.631 | 0.2141 | 2.7 |
| 24 | 2.13 | 14.5 | 0.497 | 0.2094 | 1.3 |
| 25 | 2.22 | 14.5 | 0.536 | 0.2098 | 1.4 |
| 26 | 2.36 | 14.5 | 0.506 | 0.2348 | 1.6 |
| 27 | 2.43 | 14.5 | 0.359 | 0.2602 | 0.5 |
| 28 | 2.53 | 14.5 | 0.635 | 0.2313 | 3.2 |
| 29 | 2.63 | 14.5 | 0.649 | 0.1969 | 2.7 |
| 30 | 2.71 | 14.5 | 0.597 | 0.2196 | 2.4 |
| 31 | 2.80 | 14.4 | 0.611 | 0.2130 | 1.9 |
| 32 | 2.88 | 14.4 | 0.434 | 0.2200 | 1.0 |
| 33 | 2.95 | 14.4 | 0.501 | 0.2141 | 1.6 |
| 34 | 3.01 | 14.4 | 0.397 | 0.2440 | 0.6 |
| 35 | 3.06 | 14.4 | 0.426 | 0.2257 | 0.8 |
| 36 | 3.12 | 14.4 | 0.398 | 0.2457 | 0.6 |
| 37 | 3.17 | 14.4 | 0.301 | 0.2150 | 0.7 |
| 38 | 3.23 | 14.4 | 0.244 | 0.1775 | 0.4 |
| 39 | 3.28 | 14.4 | 0.295 | 0.2098 | 0.4 |
| 40 | 3.32 | 14.3 | 0.224 | 0.1907 | 0.3 |
| 41 | 3.37 | 14.3 | 0.311 | 0.2020 | 0.5 |
| 42 | 3.42 | 14.3 | 0.300 | 0.2407 | 0.5 |
| 43 | 3.47 | 14.3 | 0.291 | 0.2548 | 0.4 |
| 44 | 3.52 | 14.3 | 0.240 | 0.2503 | 0.2 |
| 45 | 3.57 | 14.3 | 0.255 | 0.2568 | 0.2 |
| 46 | 3.63 | 14.3 | 0.321 | 0.2946 | 0.4 |
| 47 | 3.69 | 14.3 | 0.289 | 0.2810 | 0.3 |
| 48 | 3.76 | 14.2 | 0.380 | 0.3035 | 0.5 |
| 49 | 3.81 | 14.2 | 0.394 | 0.3170 | 0.5 |
| 50 | 3.88 | 14.2 | 0.366 | 0.3095 | 0.4 |
| 51 | 3.94 | 14.2 | 0.527 | 0.3670 | 0.7 |
| 52 | 3.99 | 14.2 | 0.403 | 0.3234 | 0.5 |
| 53 | 4.04 | 14.2 | 0.443 | 0.3236 | 0.6 |
| 54 | 4.11 | 14.2 | 0.487 | 0.3609 | 0.7 |
| 55 | 4.16 | 14.2 | 0.501 | 0.3786 | 0.6 |
| 56 | 4.22 | 14.1 | 0.521 | 0.3852 | 0.7 |
| 57 | 4.28 | 14.1 | 0.557 | 0.3937 | 0.8 |
| 58 | 4.35 | 14.1 | 0.624 | 0.4668 | 0.8 |
| 59 | 4.42 | 14.1 | 0.570 | 0.4352 | 0.7 |
| 60 | 4.48 | 14.1 | 0.516 | 0.4863 | 0.6 |
| 61 | 4.55 | 14.0 | 0.686 | 0.4765 | 1.0 |
| 62 | 4.63 | 14.0 | 0.639 | 0.4592 | 1.0 |
| 63 | 4.70 | 14.0 | 0.636 | 0.4817 | 1.1 |
| 64 | 4.77 | 14.0 | 0.671 | 0.5291 | 0.8 |
| 65 | 4.85 | 14.0 | 0.766 | 0.4865 | 1.2 |
| 66 | 4.93 | 13.9 | 0.693 | 0.5337 | 0.9 |
| 67 | 4.99 | 13.9 | 0.768 | 0.5207 | 1.2 |
| 68 | 5.08 | 13.9 | 0.617 | 0.5230 | 0.7 |
| 69 | 5.17 | 13.9 | 0.555 | 0.4816 | 0.6 |
| 70 | 5.25 | 13.8 | 0.657 | 0.5459 | 0.9 |
| 71 | 5.33 | 13.8 | 0.527 | 0.5602 | 0.5 |
| 72 | 5.40 | 13.8 | 0.461 | 0.5155 | 0.4 |
| 73 | 5.48 | 13.8 | 0.446 | 0.5553 | 0.4 |
| 74 | 5.56 | 13.8 | 0.479 | 0.6400 | 0.4 |
| 75 | 5.63 | 13.7 | 0.437 | 0.6218 | 0.3 |
| 76 | 5.71 | 13.7 | 0.552 | 0.5768 | 0.6 |
| 77 | 5.78 | 13.7 | 0.422 | 0.5126 | 0.3 |
| 78 | 5.87 | 13.7 | 0.420 | 0.5559 | 0.3 |
| 79 | 5.93 | 13.6 | 0.476 | 0.5606 | 0.4 |
| 80 | 6.01 | 13.6 | 0.444 | 0.5531 | 0.3 |
| 81 | 6.09 | 13.6 | 0.432 | 0.5885 | 0.3 |
| 82 | 6.16 | 13.5 | 0.407 | 0.5756 | 0.3 |
| 83 | 6.23 | 13.5 | 0.459 | 0.6300 | 0.4 |
| 84 | 6.29 | 13.5 | 0.429 | 0.5712 | 0.3 |
| 85 | 6.35 | 13.5 | 0.374 | 0.6021 | 0.3 |
| 86 | 6.41 | 13.5 | 0.494 | 0.5278 | 0.5 |
| 87 | 6.49 | 13.4 | 0.463 | 0.5059 | 0.4 |
| 88 | 6.55 | 13.4 | 0.387 | 0.5508 | 0.3 |
| 89 | 6.61 | 13.4 | 0.440 | 0.5384 | 0.3 |
| 90 | 6.67 | 13.4 | 0.520 | 0.5736 | 0.5 |
| 91 | 6.74 | 13.3 | 0.498 | 0.5437 | 0.4 |
| 92 | 6.80 | 13.3 | 0.508 | 0.6189 | 0.4 |
| 93 | 6.87 | 13.3 | 0.494 | 0.5815 | 0.4 |
| 94 | 6.94 | 13.3 | 0.516 | 0.5412 | 0.4 |
| 95 | 7.00 | 13.2 | 0.445 | 0.5824 | 0.3 |
| 96 | 7.09 | 13.2 | 0.729 | 0.5546 | 0.9 |
| 97 | 7.17 | 13.2 | 0.670 | 0.5391 | 0.8 |
| 98 | 7.24 | 13.1 | 0.697 | 0.5577 | 0.8 |
| 99 | 7.34 | 13.1 | 0.795 | 0.5329 | 1.1 |
| 100 | 7.44 | 13.1 | 0.571 | 0.5556 | 0.6 |
| 101 | 7.52 | 13.0 | 0.661 | 0.5598 | 0.7 |
| 102 | 7.61 | 13.0 | 0.558 | 0.5591 | 0.5 |
| 103 | 7.69 | 13.0 | 0.707 | 0.5495 | 0.8 |
| 104 | 7.78 | 12.9 | 0.926 | 0.5553 | 1.6 |
| 105 | 7.88 | 12.9 | 0.699 | 0.5700 | 0.8 |
| 106 | 7.98 | 12.8 | 0.652 | 0.5715 | 0.6 |
| 107 | 8.07 | 12.8 | 0.737 | 0.5753 | 0.8 |
| 108 | 8.15 | 12.8 | 0.690 | 0.5455 | 0.8 |
| 109 | 8.24 | 12.7 | 0.651 | 0.5450 | 0.7 |
| 110 | 8.31 | 12.7 | 0.676 | 0.5396 | 0.9 |
| 111 | 8.41 | 12.7 | 0.799 | 0.5527 | 1.0 |
| 112 | 8.49 | 12.6 | 0.849 | 0.5536 | 1.2 |
| 113 | 8.58 | 12.6 | 0.951 | 0.5589 | 1.5 |
| 114 | 8.67 | 12.5 | 0.878 | 0.5398 | 1.2 |
| 115 | 8.79 | 12.5 | 0.654 | 0.5417 | 0.8 |
| 116 | 8.90 | 12.4 | 0.719 | 0.5556 | 1.2 |
| 117 | 9.00 | 12.4 | 0.695 | 0.5597 | 0.8 |
| 118 | 9.09 | 12.3 | 0.705 | 0.5729 | 0.8 |
| 119 | 9.18 | 12.3 | 0.900 | 0.5534 | 1.9 |
| 120 | 9.28 | 12.3 | 1.041 | 0.5358 | 2.2 |
| 121 | 9.38 | 12.2 | 1.124 | 0.5504 | 2.2 |
| 122 | 9.48 | 12.2 | 0.965 | 0.5373 | 1.8 |
| 123 | 9.60 | 12.1 | 1.201 | 0.5419 | 2.5 |
| 124 | 9.69 | 12.1 | 1.618 | 0.5218 | 4.3 |
| 125 | 9.79 | 12.0 | 1.358 | 0.5358 | 3.0 |
| 126 | 9.91 | 12.0 | 1.017 | 0.5630 | 1.5 |
| 127 | 10.04 | 11.9 | 1.203 | 0.5686 | 2.1 |
| 128 | 10.17 | 11.8 | 1.063 | 0.5851 | 1.7 |
| 129 | 10.27 | 11.8 | 1.410 | 0.6049 | 3.5 |
| 130 | 10.39 | 11.7 | 1.823 | 0.6105 | 4.1 |
| 131 | 10.54 | 11.6 | 1.300 | 0.6409 | 2.9 |
| 132 | 10.67 | 11.6 | 1.074 | 0.6342 | 1.7 |
| 133 | 10.80 | 11.5 | 0.808 | 0.6585 | 0.7 |
| 134 | 10.93 | 11.5 | 0.763 | 0.5891 | 0.9 |
| 135 | 11.08 | 11.4 | 0.600 | 0.6060 | 0.5 |
| 136 | 11.25 | 11.3 | 0.587 | 0.5862 | 0.5 |
| 137 | 11.38 | 11.2 | 0.881 | 0.5738 | 1.4 |
| 138 | 11.51 | 11.2 | 1.105 | 0.5886 | 2.4 |
| 139 | 11.65 | 11.1 | 0.955 | 0.6218 | 1.4 |
| 140 | 11.79 | 11.0 | 1.006 | 0.6186 | 1.3 |
| 141 | 11.91 | 10.9 | 1.143 | 0.6260 | 1.6 |
| 142 | 12.03 | 10.9 | 1.150 | 0.6522 | 1.6 |
| 143 | 12.13 | 10.8 | 0.779 | 0.6248 | 0.8 |
| 144 | 12.24 | 10.8 | 1.188 | 0.6156 | 1.8 |
| 145 | 12.35 | 10.7 | 1.057 | 0.5593 | 1.7 |
| 146 | 12.44 | 10.7 | 0.968 | 0.5833 | 1.3 |
| 147 | 12.54 | 10.6 | 0.976 | 0.6099 | 1.2 |
| 148 | 12.65 | 10.5 | 0.574 | 0.5573 | 0.4 |
| 149 | 12.76 | 10.5 | 0.662 | 0.5499 | 0.6 |
| 150 | 12.87 | 10.4 | 0.666 | 0.5515 | 0.7 |
| 151 | 12.95 | 10.4 | 0.399 | 0.5256 | 0.2 |
| 152 | 13.07 | 10.3 | 0.465 | 0.5394 | 0.3 |
| 153 | 13.15 | 10.3 | 0.475 | 0.5282 | 0.3 |
| 154 | 13.24 | 10.2 | 0.367 | 0.5220 | 0.2 |
| 155 | 13.38 | 10.2 | 0.908 | 0.5734 | 1.1 |
| 156 | 13.45 | 10.1 | 0.759 | 0.5713 | 0.6 |
| 157 | 13.57 | 10.1 | 0.548 | 0.4968 | 0.4 |
| 158 | 13.66 | 10.0 | 0.535 | 0.4514 | 0.5 |
| 159 | 13.75 | 10.0 | 0.392 | 0.4212 | 0.2 |
| 160 | 13.85 | 9.9 | 0.343 | 0.4762 | 0.2 |
| 161 | 13.94 | 9.9 | 0.308 | 0.4660 | 0.1 |
| 162 | 14.02 | 9.8 | 0.358 | 0.4789 | 0.2 |
| 163 | 14.08 | 9.8 | 0.367 | 0.4931 | 0.2 |
| 164 | 14.14 | 9.7 | 0.374 | 0.4783 | 0.2 |
| 165 | 14.23 | 9.7 | 0.328 | 0.4737 | 0.2 |
| 166 | 14.34 | 9.6 | 0.490 | 0.5480 | 0.4 |
| 167 | 14.46 | 9.6 | 0.799 | 0.5859 | 0.9 |
| 168 | 14.66 | 9.5 | 1.322 | 0.7037 | 1.7 |
| 169 | 14.98 | 9.3 | 0.919 | 0.6908 | 1.0 |
| 170 | 15.29 | 9.1 | 0.793 | 0.7475 | 0.8 |
| 171 | 15.57 | 9.0 | 1.272 | 0.7961 | 1.5 |
| 172 | 15.85 | 8.8 | 0.411 | 0.7438 | 0.3 |
| 173 | 16.17 | 8.6 | 0.942 | 0.7910 | 0.6 |
| 174 | 16.38 | 8.5 | 0.827 | 0.8979 | 0.6 |
| 175 | 16.53 | 8.5 | 0.651 | 0.9152 | 0.3 |
| 176 | 16.65 | 8.4 | 0.820 | 0.8497 | 0.4 |
| 177 | 16.78 | 8.3 | 0.886 | 0.8598 | 0.5 |
| 178 | 16.92 | 8.2 | 0.758 | 0.8849 | 0.3 |
| 179 | 17.06 | 8.2 | 0.632 | 0.8686 | 0.3 |
| 180 | 17.19 | 8.1 | 0.515 | 0.8896 | 0.2 |
| 181 | 17.31 | 8.0 | 0.608 | 0.8885 | 0.3 |
| 182 | 17.41 | 8.0 | 0.715 | 0.8826 | 0.4 |
| 183 | 17.55 | 7.9 | 0.623 | 0.9034 | 0.3 |
| 184 | 17.67 | 7.8 | 0.922 | 0.9362 | 0.6 |
| 185 | 17.82 | 7.8 | 0.680 | 0.8573 | 0.3 |
| 186 | 17.94 | 7.7 | 0.629 | 0.8418 | 0.2 |
| 187 | 18.07 | 7.6 | 0.428 | 0.7806 | 0.1 |
| 188 | 18.23 | 7.6 | 0.462 | 0.7657 | 0.1 |
| 189 | 18.42 | 7.5 | 1.028 | 0.8526 | 0.6 |
| 190 | 18.71 | 7.3 | 0.279 | 0.9145 | 0.0 |
| 191 | 19.11 | 7.1 | 0.335 | 0.8326 | 0.1 |
| 192 | 19.26 | 7.0 | 0.579 | 0.7835 | 0.2 |

The heat capacity comes to 2.38 MJ/(m³ K), and the last column to 0.172 W/(m K). The mean mode moves at 0.59 km/s and has a width of 0.47 THz, against a mean spacing between branches of 19.46/192 = 0.10 THz. Weighted by the particle conductivity, the median speed is 1.19 km/s, the median lifetime 0.34 ps and the median mean free path 0.49 nm.

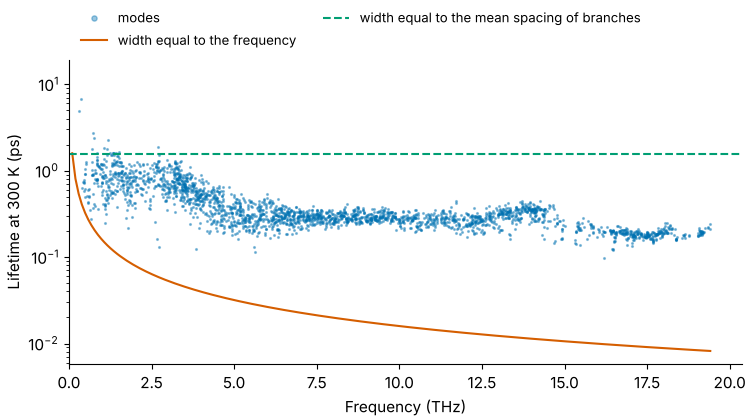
The lifetimes at 300 K of 2,500 modes of S33, picked at random from the mesh's distinct wave vectors. Modes below the dashed line overlap their neighbours, as do some above it where branches crowd. Below the solid line a mode would hardly oscillate, and none of those drawn lies there.

#### The conductivity

Conductivities are in W/(m K). x, y and z are the Cartesian axes in which the conventional cell's unit vectors are a = (1.000, 0.000, 0.002), b = (0.000, 1.000, −0.001), c = (−0.111, −0.102, 0.989).

| T (K) | xx | yy | zz | yz | xz | xy | Mean as particles | Mean between branches | Mean in total | Width ÷ frequency, capped at 100%, mean by heat capacity |
| --- | --- | --- | --- | --- | --- | --- | --- | --- | --- | --- |
| 50 | 0.652 | 0.495 | 0.179 | 0.007 | 0.017 | −0.015 | 0.320 | 0.122 | 0.442 | 2.0% |
| 100 | 0.977 | 0.841 | 0.279 | −0.001 | −0.001 | −0.014 | 0.276 | 0.423 | 0.699 | 3.5% |
| 150 | 1.229 | 1.131 | 0.394 | −0.005 | −0.010 | −0.014 | 0.250 | 0.668 | 0.918 | 4.8% |
| 200 | 1.347 | 1.280 | 0.487 | −0.006 | −0.014 | −0.014 | 0.222 | 0.816 | 1.038 | 6.2% |
| 300 | 1.390 | 1.357 | 0.606 | −0.006 | −0.018 | −0.015 | 0.172 | 0.945 | 1.118 | 8.9% |
| 400 | 1.353 | 1.334 | 0.675 | −0.006 | −0.020 | −0.016 | 0.138 | 0.983 | 1.121 | 11.6% |
| 500 | 1.302 | 1.291 | 0.718 | −0.005 | −0.020 | −0.016 | 0.114 | 0.990 | 1.104 | 14.3% |
| 600 | 1.253 | 1.247 | 0.747 | −0.005 | −0.020 | −0.016 | 0.096 | 0.986 | 1.082 | 16.9% |
| 750 | 1.191 | 1.188 | 0.774 | −0.004 | −0.020 | −0.016 | 0.078 | 0.973 | 1.051 | 20.8% |
| 900 | 1.140 | 1.139 | 0.790 | −0.004 | −0.019 | −0.016 | 0.066 | 0.957 | 1.023 | 24.6% |

At 300 K the principal values are 0.606, 1.35 and 1.40, and the terms between branches give 85% of the mean. From 300 to 600 K the mean goes as T to the power −0.05, where particles with a classical heat capacity would give −1. The value at 50 K hangs on few modes, and is the least sure.

With the heat capacity C, the mean conductivity gives the diffusivity κ/C, which sets how fast a change of temperature spreads, and the effusivity √(κC), which sets how much heat a surface takes up.

| T (K) | κ (W/(m K)) | C (MJ/(m³ K)) | Diffusivity (mm²/s) | Effusivity (W √s/(m² K)) |
| --- | --- | --- | --- | --- |
| 100 | 0.699 | 1.24 | 0.562 | 930 |
| 300 | 1.12 | 2.38 | 0.470 | 1630 |
| 600 | 1.08 | 2.69 | 0.403 | 1710 |

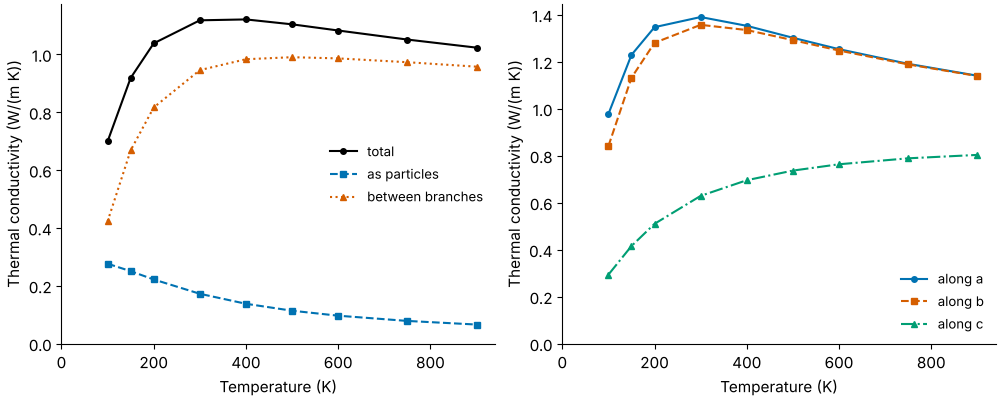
The lattice's thermal conductivity of S33, from the first run (on a mesh, with Lorentzian lines), as the mean over directions with its two parts (left), and in total along the conventional cell's axes (right).

#### Which phonons carry it

| Frequency (THz) | Particle conductivity at 300 K (mW/(m K)) |
| --- | --- |
| 0.00 to 0.97 | 12.3 |
| 0.97 to 1.95 | 9.4 |
| 1.95 to 2.92 | 21.4 |
| 2.92 to 3.90 | 8.6 |
| 3.90 to 4.87 | 11.8 |
| 4.87 to 5.84 | 7.3 |
| 5.84 to 6.82 | 5.3 |
| 6.82 to 7.79 | 8.3 |
| 7.79 to 8.76 | 10.3 |
| 8.76 to 9.74 | 18.1 |
| 9.74 to 10.71 | 20.5 |
| 10.71 to 11.69 | 7.9 |
| 11.69 to 12.66 | 11.6 |
| 12.66 to 13.63 | 4.5 |
| 13.63 to 14.61 | 3.1 |
| 14.61 to 15.58 | 4.6 |
| 15.58 to 16.55 | 2.2 |
| 16.55 to 17.53 | 2.3 |
| 17.53 to 18.50 | 1.8 |
| 18.50 to 19.48 | 0.6 |

| Mean free path up to (nm) | Share of the particle conductivity |
| --- | --- |
| 0.060 | 0.3% |
| 0.12 | 3.1% |
| 0.24 | 17.9% |
| 0.48 | 48.7% |
| 0.96 | 80.8% |
| 1.9 | 93.7% |
| 3.9 | 95.4% |
| 7.7 | 97.0% |

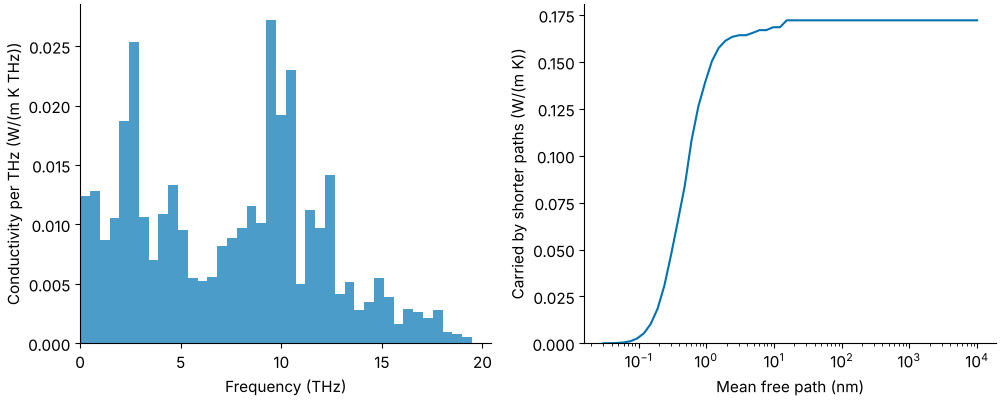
Which phonons of S33 carry the particle part of the conductivity at 300 K, by frequency (left) and accumulated over mean free path (right). Half of it comes from under 7.9 THz, and half from paths shorter than 0.49 nm.

Walls a distance L apart add a rate of about v/L to each mode. This is the mean conductivity with them, taking the terms between branches as unchanged, beside that of an isotopically pure crystal.

| T (K) | Large crystal | L = 10 nm | L = 30 nm | L = 100 nm | L = 1,000 nm | No isotopes |
| --- | --- | --- | --- | --- | --- | --- |
| 100 | 0.699 | 0.638 | 0.670 | 0.688 | 0.697 | 0.701 |
| 300 | 1.12 | 1.11 | 1.11 | 1.12 | 1.12 | 1.12 |
| 600 | 1.08 | 1.08 | 1.08 | 1.08 | 1.08 | 1.08 |

#### Convergence

At 300 K, as means over directions in W/(m K):

| Run | Wave vectors | Range of the constants (Å) | As particles | Between branches | Total |
| --- | --- | --- | --- | --- | --- |
| Main | 75 | 5.31 | 0.172 | 0.945 | 1.118 |
| Coarser mesh | 24 | 5.31 | 0.142 | 0.942 | 1.084 |
| Coarser mesh and shorter range | 24 | 4.35 | 0.141 | 0.941 | 1.082 |

The runs' differences give an error bar on the mean at 300 K. Where the finer mesh gives more, what a mesh misses is taken to go as its spacing.

| Source | Arithmetic | Change (W/(m K)) |
| --- | --- | --- |
| Mesh, carried on to an endless one | (1.118 − 1.084)/(∛(75/24) − 1) | 0.074 |
| Range of the constants | 1.082 − 1.084 | −0.002 |

The root of the sum of their squares is 0.074 W/(m K).

A finite mesh misses the longest sound waves, and relaxation times treat collisions that keep the crystal momentum as if they resisted the flow. Both tend to make the value too low, and leaving out four-phonon scattering and defects makes it too high.

### The polymorph's values

At 300 K the mean is 1.12 ± 0.07 W/(m K). That bar is the mean's alone, and covers the mesh and the range of the third-order constants, but those constants weren't tested against DFT for S33. It doesn't cover the harmonic supercell's size, four-phonon scattering, the shift of frequencies with temperature or defects, which may matter more.

At 300 K S33 conducts 1.39, 1.36 and 0.629 W/(m K) along its conventional axes a, b and c. Half of its particle part comes from mean free paths under 0.49 nm, and grains of 30 nm would bring the mean down to 1.11 W/(m K).

In S33 the modes' widths at 300 K average 9% of their frequencies, counting none as over 100%, and modes wider than their frequency hold 0.0% of the heat capacity. The theory takes the widths to be small, so the value is far rougher than its bar. In S33 72% of the rms force at 600 K isn't harmonic, so its values at that temperature and above are rough. For Tl in S33 70% of the rms force isn't harmonic at 300 K, so that element's motion is rough from there. No separate long-range electric term is added to the phonons, so the splitting of longitudinal from transverse optical modes is missing at Γ and rough near it. The values are for a perfect crystal, and assume that the phase survives at each temperature.



Further known sources of error: the mesh of k-points or wave vectors.

## Inelastic neutron scattering of polymorph S33

The phonons here are calculated in the learned interatomic potential that was used for the structure search.

A neutron that creates a phonon loses that phonon's energy, so the scattering at each momentum transfer Q maps the spectrum. For one mode of angular frequency ω and eigenvector e, the strength is |Σ b·exp(−Q·U·Q/2)·(Q·e)/√m|²·(n + 1)·ħ/(2ω). Σ runs over the primitive cell's N atoms, b is the natural element's coherent scattering length in pymatgen's table, U the atom's mean square displacement, m its mass and n the mode's occupation. The dynamical matrix is taken at Q with the atoms' positions in its phases, so e already holds the phase factor through which the atoms interfere. S(Q, E) is the sum of the strengths in an energy bin, averaged over the directions of Q, and divided by N and by the bin's width. Modes under 0.1 THz are left out.

### Polymorph S33

The phonons are the learned potential's, from a supercell of 2752 atoms. In each of 40 shells of Q, 0.25 1/Å thick, 100 vectors were drawn at random. The table gives S(Q, E) in thousandths of fm² per meV and atom, averaged over ranges of Q in 1/Å. Empty rows are skipped. Below the optical modes the scattering comes from few of the vectors, and is the least sure. Warming fills the low modes, but its thermal factor also weakens every one-phonon line, so the warm spectrum can lie under the cold one at high energies.

| Energy (meV) | 20 K, Q 0 to 2 | 20 K, Q 2 to 4 | 20 K, Q 4 to 6 | 20 K, Q 6 to 8 | 20 K, Q 8 to 10 | 300 K, Q 2 to 10 |
| --- | --- | --- | --- | --- | --- | --- |
| 0.0 to 2.1 | 1.8 | 21.4 | 45.2 | 78.7 | 104.6 | 193.8 |
| 2.1 to 4.2 | 4.5 | 45.9 | 111.6 | 187.7 | 278.6 | 409.3 |
| 4.2 to 6.3 | 3.8 | 39.3 | 97.9 | 167.4 | 254.9 | 303.6 |
| 6.3 to 8.4 | 2.5 | 26.4 | 64.6 | 112.8 | 174.0 | 177.7 |
| 8.4 to 10.5 | 1.4 | 15.5 | 35.9 | 64.5 | 97.0 | 97.1 |
| 10.5 to 12.6 | 1.3 | 14.5 | 33.9 | 62.7 | 90.5 | 90.1 |
| 12.6 to 14.6 | 1.4 | 17.3 | 42.4 | 79.7 | 114.1 | 107.3 |
| 14.6 to 16.7 | 1.2 | 15.9 | 37.5 | 72.2 | 104.4 | 85.3 |
| 16.7 to 18.8 | 1.2 | 15.5 | 37.1 | 70.7 | 100.4 | 74.5 |
| 18.8 to 20.9 | 1.2 | 12.9 | 33.4 | 62.9 | 85.4 | 58.9 |
| 20.9 to 23.0 | 1.2 | 12.4 | 32.2 | 58.7 | 80.1 | 52.8 |
| 23.0 to 25.1 | 1.2 | 11.6 | 32.3 | 56.4 | 83.0 | 50.3 |
| 25.1 to 27.2 | 1.5 | 14.5 | 39.6 | 69.8 | 96.8 | 58.1 |
| 27.2 to 29.3 | 1.2 | 15.0 | 40.4 | 71.7 | 98.5 | 58.8 |
| 29.3 to 31.4 | 0.8 | 12.9 | 34.6 | 57.3 | 83.5 | 48.0 |
| 31.4 to 33.5 | 0.8 | 13.8 | 35.4 | 60.9 | 88.5 | 49.2 |
| 33.5 to 35.6 | 0.8 | 14.1 | 37.0 | 61.0 | 87.8 | 48.9 |
| 35.6 to 37.7 | 0.9 | 13.2 | 33.8 | 59.3 | 85.5 | 45.5 |
| 37.7 to 39.8 | 1.0 | 11.7 | 31.3 | 55.4 | 73.2 | 39.9 |
| 39.8 to 41.9 | 1.2 | 10.4 | 27.0 | 46.6 | 68.8 | 35.1 |
| 41.9 to 43.9 | 1.1 | 7.2 | 21.9 | 36.9 | 50.4 | 26.2 |
| 43.9 to 46.0 | 1.1 | 7.7 | 22.7 | 37.9 | 54.2 | 27.1 |
| 46.0 to 48.1 | 1.3 | 6.6 | 19.8 | 32.6 | 48.4 | 23.6 |
| 48.1 to 50.2 | 1.4 | 6.7 | 20.0 | 33.7 | 53.0 | 24.3 |
| 50.2 to 52.3 | 1.6 | 8.0 | 22.8 | 41.3 | 62.4 | 28.7 |
| 52.3 to 54.4 | 1.9 | 9.0 | 22.5 | 40.7 | 64.1 | 29.1 |
| 54.4 to 56.5 | 1.7 | 8.6 | 20.3 | 37.2 | 58.8 | 26.8 |
| 56.5 to 58.6 | 2.3 | 10.6 | 26.3 | 45.0 | 76.6 | 33.5 |
| 58.6 to 60.7 | 1.3 | 6.1 | 14.7 | 27.6 | 41.2 | 18.5 |
| 60.7 to 62.8 | 0.4 | 2.1 | 5.6 | 9.5 | 15.5 | 6.3 |
| 62.8 to 64.9 | 0.5 | 2.4 | 6.2 | 10.4 | 16.5 | 6.7 |
| 64.9 to 67.0 | 0.6 | 3.0 | 7.7 | 13.0 | 21.4 | 8.4 |
| 67.0 to 69.1 | 1.0 | 4.0 | 10.9 | 19.4 | 31.6 | 13.1 |
| 69.1 to 71.1 | 1.2 | 5.1 | 11.8 | 23.8 | 35.0 | 15.3 |
| 71.1 to 73.2 | 1.4 | 5.8 | 12.4 | 26.5 | 36.6 | 16.6 |
| 73.2 to 75.3 | 1.2 | 5.2 | 11.3 | 23.2 | 32.8 | 14.3 |
| 75.3 to 77.4 | 0.6 | 2.6 | 5.8 | 12.0 | 17.3 | 7.1 |
| 77.4 to 79.5 | 0.6 | 2.5 | 5.7 | 10.5 | 14.8 | 5.9 |
| 79.5 to 81.6 | 0.2 | 0.6 | 1.6 | 3.1 | 4.7 | 2.0 |

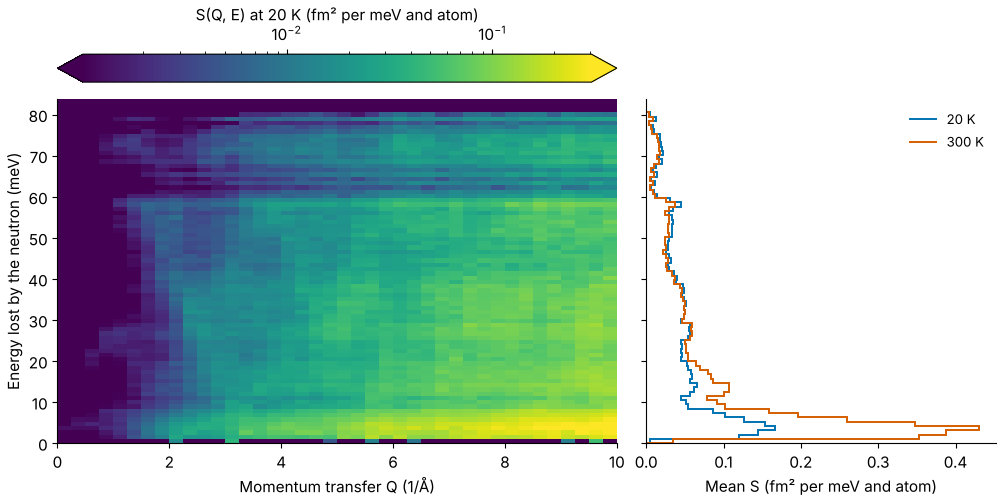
The coherent one-phonon scattering by a powder of S33 at 20 K (left, on a logarithmic scale), and its mean over Q from 2 to 10 1/Å at two temperatures (right). The speckle comes from sampling 100 vectors in each shell of Q.

These are the peaks of the mean spectrum at 20 K. A peak is a bin, 1.05 meV wide, that stands over three combined standard errors above the dip between it and any higher one. The search starts after the first bin that lies wholly above 0.1 THz, and at most the ten highest are listed.

| Energy (meV) | THz | S (fm² per meV and atom) | Standard error of S over ten batches of directions |
| --- | --- | --- | --- |
| 3.7 | 0.89 | 0.1670 | ±0.0023 |
| 14.1 | 3.42 | 0.0655 | ±0.0005 |
| 28.8 | 6.96 | 0.0570 | ±0.0010 |
| 34.0 | 8.22 | 0.0509 | ±0.0010 |
| 44.5 | 10.75 | 0.0318 | ±0.0005 |
| 53.9 | 13.03 | 0.0345 | ±0.0008 |
| 58.1 | 14.04 | 0.0449 | ±0.0010 |
| 65.4 | 15.81 | 0.0138 | ±0.0003 |
| 68.5 | 16.57 | 0.0204 | ±0.0004 |
| 70.6 | 17.08 | 0.0214 | ±0.0004 |

### Limits

As a test, six supercells were drawn from the harmonic phonons' own distribution of displacements, with zero-point motion. This is the rms force that the harmonic constants miss in them, as a share of the whole, at the first of 100, 300 and 600 K where it passes 40%. The test's supercell is smaller than the phonons', and has harmonic constants of its own. A large share need not shift an element's mean frequency much.

| T (K) | All atoms of S33 | O | Zn | Ce | Tl |
| --- | --- | --- | --- | --- | --- |
| 300 | 37% | 34% | 39% | 28% | 70% |
| 600 | 72% | 69% | 52% | 42% | 95% |

The bars cover the sampling alone. Incoherent scattering, absorption, scattering by several phonons and the modes' widths are left out, as is which Q and E an instrument can reach. In S33 72% of the rms force at 600 K isn't harmonic, so its values at that temperature and above are rough. For Tl in S33 70% of the rms force isn't harmonic at 300 K, so that element's motion is rough from there. No separate long-range electric term is added to the phonons, so the splitting of longitudinal from transverse optical modes is missing at Γ and rough near it.

## Powder patterns and thermal motion of polymorph S33

DFT here is VASP in r²SCAN+rVV10.

The phonons here are calculated in the learned interatomic potential that was used for the structure search.

A powder pattern is how a laboratory would recognise the phase. The lines' places follow from the cell by Bragg's law, λ = 2d sin θ, and their strengths from the structure factor F = Σ f·exp(−2π² g·U·g)·exp(2πi g·r), summed over the atoms. Here g is the reciprocal vector of length 1/d, r an atom's place, U its tensor of mean square displacements, and f its scattering strength. For X-rays f starts at the atomic number and falls with sin θ/λ, and for neutrons it's a fixed length, which doesn't grow with the atomic number. Both come from standard tables for neutral, natural atoms. The wavelength is set to λ = 1.5406 Å (copper Kα₁) throughout.

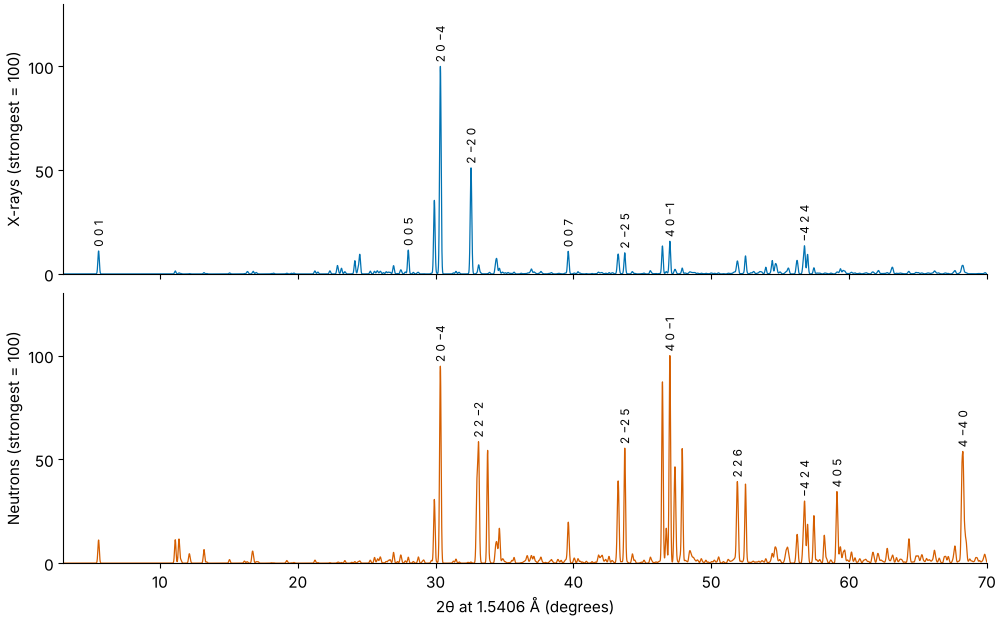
The calculated powder pattern of S33, for X-rays (top) and neutrons (bottom). Lines are given a full width of 0.12°, and some strong peaks are labelled, in the conventional cell of S33, by the reflection that adds the most at their top.

### Polymorph S33

DFT's static cell, in P1, has a = 7.676, b = 7.811 and c = 16.023 Å, with α = 95.8°, β = 96.6° and γ = 90.0°. The thermal strain comes from the learned potential's phonons in twelve strained cells. To first order it is the elastic compliance times Σ E·γ/V, where E is a mode's energy with its zero-point part, γ its Grüneisen tensor and V the volume. At 300 K that gives 0.67%, 0.02% and 0.57% along a, b and c. The cell then has a = 7.727, b = 7.812 and c = 16.115 Å, with α = 96.1°, β = 96.8° and γ = 89.9°, which is 1.2% larger in volume. The fractional coordinates are left as DFT's.

#### Thermal motion

An atom of mass m has U = Σ E·e·e*/(m·ω²), averaged over the mesh's wave vectors and summed over the branches, where E is a mode's energy with its zero-point part and e the atom's part of its eigenvector. These come from the learned potential's harmonic phonons, on a mesh of 8×8×4. A finite mesh misses a little of the longest waves' motion. At 300 K the distinct sites have the following, in Å², with B = 8π²U for the mean.

| Element and Wyckoff letter | x | y | z | Least U | Middle | Greatest | Mean U | B |
| --- | --- | --- | --- | --- | --- | --- | --- | --- |
| O a | 0.4104 | 0.4842 | 0.7595 | 0.0065 | 0.0080 | 0.0113 | 0.0086 | 0.68 |
| O a | 0.6583 | 0.7349 | 0.7552 | 0.0068 | 0.0071 | 0.0089 | 0.0076 | 0.60 |
| O a | 0.8945 | 0.0093 | 0.0805 | 0.0068 | 0.0169 | 0.0319 | 0.0185 | 1.46 |
| O a | 0.7741 | 0.9099 | 0.2553 | 0.0061 | 0.0081 | 0.0138 | 0.0094 | 0.74 |
| O a | 0.0083 | 0.6194 | 0.2513 | 0.0079 | 0.0104 | 0.0210 | 0.0131 | 1.03 |
| O a | 0.6768 | 0.2849 | 0.2222 | 0.0060 | 0.0149 | 0.1260 | 0.0490 | 3.87 |
| O a | 0.1889 | 0.6593 | 0.0848 | 0.0073 | 0.0139 | 0.0200 | 0.0137 | 1.09 |
| O a | 0.9118 | 0.9919 | 0.7686 | 0.0062 | 0.0088 | 0.0146 | 0.0099 | 0.78 |
| O a | 0.8277 | 0.9147 | 0.4232 | 0.0063 | 0.0066 | 0.0075 | 0.0068 | 0.54 |
| O a | 0.8269 | 0.4194 | 0.4104 | 0.0058 | 0.0076 | 0.0101 | 0.0078 | 0.62 |
| O a | 0.6183 | 0.7011 | 0.5862 | 0.0062 | 0.0069 | 0.0076 | 0.0069 | 0.54 |
| O a | 0.6168 | 0.2008 | 0.5807 | 0.0057 | 0.0086 | 0.0101 | 0.0081 | 0.64 |
| O a | 0.8676 | 0.4517 | 0.5852 | 0.0065 | 0.0067 | 0.0086 | 0.0073 | 0.57 |
| O a | 0.3694 | 0.9521 | 0.5941 | 0.0060 | 0.0077 | 0.0108 | 0.0082 | 0.64 |
| O a | 0.5715 | 0.1620 | 0.4033 | 0.0055 | 0.0091 | 0.0129 | 0.0092 | 0.73 |
| O a | 0.0819 | 0.6709 | 0.4202 | 0.0063 | 0.0071 | 0.0089 | 0.0074 | 0.59 |
| O a | 0.1577 | 0.7377 | 0.7606 | 0.0069 | 0.0077 | 0.0116 | 0.0087 | 0.69 |
| O a | 0.9372 | 0.7680 | 0.9265 | 0.0056 | 0.0192 | 0.0489 | 0.0245 | 1.94 |
| O a | 0.1590 | 0.2370 | 0.7593 | 0.0065 | 0.0077 | 0.0142 | 0.0094 | 0.75 |
| O a | 0.4081 | 0.9906 | 0.7672 | 0.0062 | 0.0094 | 0.0312 | 0.0156 | 1.23 |
| O a | 0.2909 | 0.4030 | 0.2466 | 0.0077 | 0.0096 | 0.0142 | 0.0105 | 0.83 |
| O a | 0.2881 | 0.8787 | 0.2574 | 0.0075 | 0.0083 | 0.0117 | 0.0092 | 0.72 |
| O a | 0.5504 | 0.6298 | 0.2421 | 0.0065 | 0.0116 | 0.0139 | 0.0106 | 0.84 |
| O a | 0.0393 | 0.1462 | 0.2576 | 0.0066 | 0.0085 | 0.0145 | 0.0099 | 0.78 |
| O a | 0.7708 | 0.6220 | 0.0803 | 0.0077 | 0.0144 | 0.0262 | 0.0161 | 1.27 |
| O a | 0.6569 | 0.2343 | 0.7506 | 0.0064 | 0.0068 | 0.0126 | 0.0086 | 0.68 |
| O a | 0.3276 | 0.9191 | 0.4249 | 0.0060 | 0.0070 | 0.0081 | 0.0070 | 0.55 |
| O a | 0.3259 | 0.4161 | 0.4195 | 0.0066 | 0.0068 | 0.0079 | 0.0071 | 0.56 |
| O a | 0.1172 | 0.7020 | 0.5898 | 0.0063 | 0.0068 | 0.0083 | 0.0071 | 0.56 |
| O a | 0.1169 | 0.2025 | 0.5897 | 0.0068 | 0.0077 | 0.0092 | 0.0079 | 0.62 |
| O a | 0.3673 | 0.4531 | 0.5892 | 0.0063 | 0.0070 | 0.0079 | 0.0071 | 0.56 |
| O a | 0.8684 | 0.9521 | 0.5930 | 0.0061 | 0.0080 | 0.0087 | 0.0076 | 0.60 |
| O a | 0.0772 | 0.1656 | 0.4222 | 0.0067 | 0.0069 | 0.0074 | 0.0070 | 0.55 |
| O a | 0.5735 | 0.6676 | 0.4162 | 0.0061 | 0.0070 | 0.0078 | 0.0070 | 0.55 |
| O a | 0.9067 | 0.4846 | 0.7585 | 0.0064 | 0.0077 | 0.0115 | 0.0085 | 0.67 |
| O a | 0.4338 | 0.7460 | 0.9237 | 0.0072 | 0.0231 | 0.0336 | 0.0213 | 1.68 |
| Zn a | 0.9135 | 0.2447 | 0.7858 | 0.0054 | 0.0059 | 0.0091 | 0.0068 | 0.54 |
| Zn a | 0.8117 | 0.0941 | 0.1842 | 0.0069 | 0.0072 | 0.0116 | 0.0086 | 0.68 |
| Zn a | 0.2589 | 0.6371 | 0.2042 | 0.0067 | 0.0084 | 0.0156 | 0.0102 | 0.81 |
| Zn a | 0.9161 | 0.7425 | 0.8027 | 0.0061 | 0.0069 | 0.0075 | 0.0068 | 0.54 |
| Zn a | 0.4177 | 0.2430 | 0.7854 | 0.0057 | 0.0061 | 0.0094 | 0.0071 | 0.56 |
| Zn a | 0.9679 | 0.7771 | 0.0546 | 0.0080 | 0.0123 | 0.0144 | 0.0115 | 0.91 |
| Zn a | 0.7752 | 0.6691 | 0.2013 | 0.0068 | 0.0079 | 0.0147 | 0.0098 | 0.77 |
| Zn a | 0.4233 | 0.7445 | 0.8013 | 0.0064 | 0.0079 | 0.0087 | 0.0077 | 0.61 |
| Ce a | 0.8501 | 0.6839 | 0.5034 | 0.0037 | 0.0040 | 0.0051 | 0.0043 | 0.34 |
| Ce a | 0.8473 | 0.1849 | 0.5023 | 0.0038 | 0.0043 | 0.0057 | 0.0046 | 0.36 |
| Ce a | 0.5513 | 0.4079 | 0.3303 | 0.0041 | 0.0048 | 0.0057 | 0.0049 | 0.39 |
| Ce a | 0.1377 | 0.9675 | 0.6763 | 0.0040 | 0.0044 | 0.0055 | 0.0046 | 0.37 |
| Ce a | 0.6375 | 0.4722 | 0.6709 | 0.0038 | 0.0042 | 0.0055 | 0.0045 | 0.36 |
| Ce a | 0.5541 | 0.8899 | 0.3367 | 0.0041 | 0.0045 | 0.0053 | 0.0046 | 0.37 |
| Ce a | 0.3457 | 0.6859 | 0.5055 | 0.0036 | 0.0041 | 0.0048 | 0.0042 | 0.33 |
| Ce a | 0.3463 | 0.1841 | 0.5043 | 0.0038 | 0.0042 | 0.0052 | 0.0044 | 0.35 |
| Ce a | 0.0677 | 0.4000 | 0.3338 | 0.0044 | 0.0049 | 0.0063 | 0.0052 | 0.41 |
| Ce a | 0.6391 | 0.9648 | 0.6754 | 0.0041 | 0.0044 | 0.0060 | 0.0048 | 0.38 |
| Ce a | 0.1387 | 0.4723 | 0.6749 | 0.0039 | 0.0043 | 0.0057 | 0.0046 | 0.37 |
| Ce a | 0.0562 | 0.9057 | 0.3362 | 0.0041 | 0.0048 | 0.0051 | 0.0047 | 0.37 |
| Tl a | 0.5006 | 0.8269 | 0.0739 | 0.0130 | 0.0154 | 0.0276 | 0.0187 | 1.47 |
| Tl a | 0.2058 | 0.9929 | 0.9131 | 0.0156 | 0.0230 | 0.0837 | 0.0408 | 3.22 |
| Tl a | 0.5108 | 0.3786 | 0.1022 | 0.0147 | 0.0214 | 0.0300 | 0.0220 | 1.74 |
| Tl a | 0.6885 | 0.5321 | 0.9170 | 0.0133 | 0.0164 | 0.0182 | 0.0160 | 1.26 |
| Tl a | 0.2244 | 0.0904 | 0.1509 | 0.0079 | 0.0130 | 0.0235 | 0.0148 | 1.17 |
| Tl a | 0.7396 | 0.0243 | 0.9388 | 0.0134 | 0.0207 | 0.0526 | 0.0289 | 2.28 |
| Tl a | 0.9896 | 0.3952 | 0.0812 | 0.0129 | 0.0219 | 0.0910 | 0.0420 | 3.31 |
| Tl a | 0.2046 | 0.5311 | 0.9258 | 0.0143 | 0.0207 | 0.0308 | 0.0219 | 1.73 |

| T (K) | Mean U of O | Mean U of Zn | Mean U of Ce | Mean U of Tl |
| --- | --- | --- | --- | --- |
| 0 | 0.0037 | 0.0018 | 0.0009 | 0.0019 |
| 100 | 0.0053 | 0.0033 | 0.0018 | 0.0087 |
| 200 | 0.0080 | 0.0059 | 0.0032 | 0.0171 |
| 300 | 0.0112 | 0.0086 | 0.0046 | 0.0256 |
| 400 | 0.0144 | 0.0113 | 0.0061 | 0.0341 |
| 600 | 0.0212 | 0.0168 | 0.0091 | 0.0511 |
| 900 | 0.0314 | 0.0252 | 0.0136 | 0.0767 |

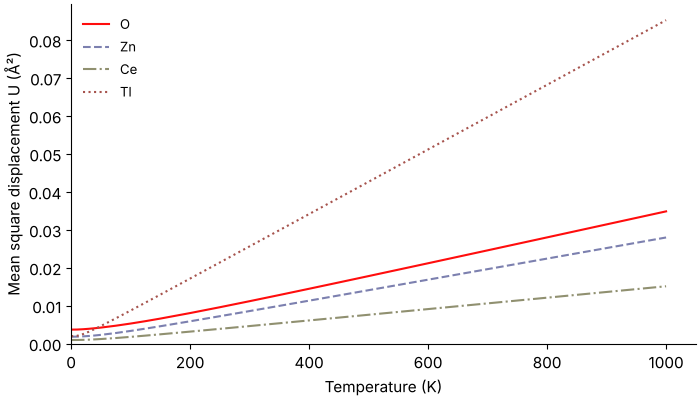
The harmonic mean square displacement along one direction in S33, averaged over directions and over each element's atoms. What remains at 0 K is zero-point motion.

#### The strongest X-ray line, worked through

For 2 0 −4, d = 2.9423 Å, so 2θ = 30.35° and sin θ/λ = 0.1699 per Å. Each element's sum is over its atoms in the calculated cell of 64, and holds their phases and thermal factors.

| Element | f (electrons) | Sum, real part | Imaginary part |
| --- | --- | --- | --- |
| O | 6.14 | −0.386 | 3.182 |
| Zn | 25.37 | −1.852 | −6.776 |
| Ce | 48.23 | −4.499 | −9.335 |
| Tl | 71.26 | −1.515 | −6.662 |

Adding f times each sum gives |F| = 1140.5 electrons. The line's strength is |F|² times the number of equivalent reflections, 2, times the Lorentz and polarisation factor (1 + cos²2θ)/(sin²θ·cos θ) = 26.4. Neutrons have the same form without the factor 1 + cos²2θ.

#### Lines

From 2θ = 3.1° to 70°, 255 distinct reflections reach 1% of the strongest for X-rays or for neutrons. These are the 150 strongest. Reflections that overlap are listed apart.

| h k l | d (Å) | 2θ (°) | Equivalents | X-ray F (electrons) | X-ray strength (strongest = 100) | Neutron F (fm) | Neutron strength (strongest = 100) |
| --- | --- | --- | --- | --- | --- | --- | --- |
| 0 0 1 | 15.9085 | 5.55 | 2 | 108.3 | 29.0 | 13.6 | 11.2 |
| 0 0 2 | 7.9543 | 11.11 | 2 | 78.5 | 3.8 | 27.4 | 11.3 |
| 0 1 0 | 7.7674 | 11.38 | 2 | 49.8 | 1.4 | 28.5 | 11.7 |
| 0 1 −1 | 7.2947 | 12.12 | 2 | 23.8 | 0.3 | 17.2 | 3.8 |
| 0 1 1 | 6.7026 | 13.20 | 2 | 61.8 | 1.7 | 24.7 | 6.5 |
| 1 1 0 | 5.4268 | 16.32 | 2 | 80.4 | 1.8 | 9.2 | 0.6 |
| 1 1 −1 | 5.4063 | 16.38 | 2 | 82.1 | 1.9 | 5.1 | 0.2 |
| 0 0 3 | 5.3028 | 16.70 | 2 | 42.0 | 0.5 | 25.4 | 4.3 |
| 0 1 2 | 5.2817 | 16.77 | 2 | 108.7 | 3.1 | 20.5 | 2.8 |
| 0 1 3 | 4.1762 | 21.26 | 2 | 121.3 | 2.4 | 17.5 | 1.3 |
| 1 0 3 | 4.1368 | 21.46 | 2 | 108.4 | 1.9 | 7.1 | 0.2 |
| 0 0 4 | 3.9771 | 22.34 | 2 | 163.4 | 3.9 | 8.0 | 0.2 |
| 0 2 0 | 3.8837 | 22.88 | 2 | 270.9 | 10.3 | 8.9 | 0.3 |
| 2 0 0 | 3.8357 | 23.17 | 2 | 167.1 | 3.8 | 8.5 | 0.3 |
| 2 0 −1 | 3.8348 | 23.18 | 2 | 128.9 | 2.3 | 3.0 | 0.0 |
| 1 −1 3 | 3.7954 | 23.42 | 2 | 146.7 | 2.9 | 18.9 | 1.2 |
| 0 2 1 | 3.6831 | 24.14 | 2 | 367.1 | 16.8 | 14.9 | 0.7 |
| 0 2 −2 | 3.6473 | 24.38 | 2 | 235.5 | 6.8 | 13.8 | 0.6 |
| 2 0 1 | 3.6312 | 24.49 | 2 | 308.6 | 11.5 | 12.3 | 0.5 |
| 2 0 −2 | 3.6289 | 24.51 | 2 | 329.5 | 13.1 | 13.5 | 0.6 |
| 1 1 3 | 3.5224 | 25.26 | 2 | 176.8 | 3.5 | 21.8 | 1.4 |
| 1 2 −1 | 3.4796 | 25.58 | 2 | 136.7 | 2.1 | 25.5 | 1.9 |
| 2 −1 0 | 3.4551 | 25.76 | 2 | 130.0 | 1.8 | 13.9 | 0.6 |
| 2 1 0 | 3.4235 | 26.01 | 2 | 141.1 | 2.1 | 27.1 | 2.1 |
| 1 0 4 | 3.3700 | 26.43 | 2 | 132.7 | 1.8 | 7.6 | 0.2 |
| 0 2 −3 | 3.3066 | 26.94 | 2 | 258.7 | 6.6 | 35.4 | 3.4 |
| 2 0 2 | 3.3038 | 26.97 | 2 | 164.1 | 2.7 | 25.4 | 1.7 |
| 2 0 −3 | 3.3010 | 26.99 | 2 | 135.3 | 1.8 | 11.2 | 0.3 |
| 2 1 1 | 3.2457 | 27.46 | 2 | 189.1 | 3.4 | 32.2 | 2.7 |
| 1 −1 4 | 3.2058 | 27.81 | 2 | 162.9 | 2.5 | 20.7 | 1.1 |
| 0 0 5 | 3.1817 | 28.02 | 2 | 575.2 | 30.2 | 34.1 | 2.9 |
| −1 2 2 | 3.1414 | 28.39 | 2 | 150.3 | 2.0 | 18.1 | 0.8 |
| 2 1 −3 | 3.1020 | 28.76 | 2 | 110.9 | 1.1 | 28.7 | 1.9 |
| 1 1 4 | 2.9887 | 29.87 | 2 | 190.5 | 2.9 | 23.7 | 1.2 |
| 0 2 3 | 2.9846 | 29.91 | 2 | 1054.2 | 88.2 | 116.0 | 29.5 |
| 2 1 2 | 2.9823 | 29.94 | 2 | 178.1 | 2.5 | 12.7 | 0.4 |
| 2 0 3 | 2.9451 | 30.32 | 2 | 1089.6 | 91.5 | 129.4 | 35.7 |
| 2 0 −4 | 2.9423 | 30.35 | 2 | 1140.5 | 100.0 | 132.6 | 37.4 |
| 0 2 −4 | 2.9405 | 30.37 | 2 | 1087.4 | 90.8 | 117.2 | 29.2 |
| 0 1 5 | 2.8395 | 31.48 | 2 | 214.8 | 3.3 | 31.3 | 1.9 |
| 2 2 −1 | 2.7484 | 32.55 | 2 | 1051.6 | 73.1 | 15.7 | 0.5 |
| 2 −2 0 | 2.7450 | 32.59 | 2 | 1045.4 | 72.1 | 7.2 | 0.1 |
| 2 2 0 | 2.7134 | 32.98 | 2 | 60.7 | 0.2 | 107.9 | 21.2 |
| −2 2 1 | 2.7095 | 33.03 | 2 | 57.5 | 0.2 | 104.3 | 19.8 |
| 2 2 −2 | 2.7032 | 33.11 | 2 | 305.5 | 5.9 | 132.2 | 31.6 |
| 2 −2 1 | 2.7005 | 33.15 | 2 | 308.0 | 6.0 | 117.6 | 25.0 |
| 0 0 6 | 2.6514 | 33.78 | 2 | 70.7 | 0.3 | 176.8 | 54.5 |
| 0 2 4 | 2.6409 | 33.92 | 2 | 181.7 | 2.0 | 25.2 | 1.1 |
| 2 0 4 | 2.6094 | 34.34 | 2 | 293.5 | 5.1 | 47.5 | 3.8 |
| 2 0 −5 | 2.6069 | 34.37 | 2 | 354.7 | 7.4 | 42.0 | 3.0 |
| 0 2 −5 | 2.6016 | 34.45 | 2 | 471.5 | 13.0 | 59.6 | 6.0 |
| 0 3 −1 | 2.6000 | 34.47 | 2 | 207.8 | 2.5 | 20.0 | 0.7 |
| 0 1 −6 | 2.5957 | 34.53 | 2 | 53.2 | 0.2 | 40.6 | 2.8 |
| 2 2 −3 | 2.5887 | 34.62 | 2 | 195.0 | 2.2 | 69.1 | 8.0 |
| 2 −2 2 | 2.5869 | 34.65 | 2 | 255.0 | 3.8 | 68.2 | 7.7 |
| 0 3 −2 | 2.5435 | 35.26 | 2 | 179.4 | 1.8 | 10.9 | 0.2 |
| 0 3 1 | 2.5132 | 35.70 | 2 | 204.6 | 2.3 | 41.7 | 2.7 |
| 2 2 2 | 2.4514 | 36.63 | 2 | 57.4 | 0.2 | 38.3 | 2.2 |
| −2 2 3 | 2.4477 | 36.69 | 2 | 95.0 | 0.5 | 35.4 | 1.9 |
| 0 1 6 | 2.4309 | 36.95 | 2 | 240.0 | 2.9 | 29.9 | 1.3 |
| 3 0 −3 | 2.4193 | 37.13 | 2 | 135.7 | 0.9 | 36.1 | 1.9 |
| 0 3 2 | 2.3879 | 37.64 | 2 | 243.0 | 2.8 | 43.0 | 2.6 |
| 2 2 3 | 2.2731 | 39.62 | 2 | 276.1 | 3.3 | 67.1 | 5.9 |
| 0 0 7 | 2.2726 | 39.63 | 2 | 698.4 | 21.0 | 79.7 | 8.3 |
| −2 2 4 | 2.2697 | 39.68 | 2 | 278.0 | 3.3 | 67.0 | 5.8 |
| 0 3 3 | 2.2342 | 40.34 | 2 | 259.6 | 2.8 | 41.4 | 2.2 |
| 2 −3 0 | 2.1576 | 41.83 | 2 | 196.5 | 1.5 | 49.3 | 2.9 |
| 2 −3 1 | 2.1443 | 42.11 | 2 | 159.7 | 1.0 | 47.5 | 2.6 |
| 0 1 7 | 2.1208 | 42.59 | 2 | 206.5 | 1.6 | 45.2 | 2.3 |
| 2 2 4 | 2.0916 | 43.22 | 2 | 640.7 | 14.5 | 145.5 | 23.6 |
| −2 2 5 | 2.0886 | 43.28 | 2 | 638.5 | 14.4 | 142.7 | 22.7 |
| 2 2 −6 | 2.0684 | 43.73 | 2 | 590.4 | 12.0 | 149.9 | 24.6 |
| 2 −2 5 | 2.0683 | 43.73 | 2 | 610.0 | 12.8 | 156.3 | 26.7 |
| 2 −1 6 | 2.0449 | 44.26 | 2 | 206.2 | 1.4 | 41.1 | 1.8 |
| 0 0 8 | 1.9886 | 45.58 | 2 | 352.7 | 3.9 | 49.4 | 2.5 |
| 0 4 −1 | 1.9529 | 46.46 | 2 | 1081.2 | 35.1 | 297.1 | 86.9 |
| 0 4 0 | 1.9419 | 46.74 | 2 | 308.8 | 2.8 | 129.4 | 16.3 |
| 4 0 −1 | 1.9317 | 47.00 | 2 | 1182.7 | 41.0 | 321.8 | 100.0 |
| 2 2 5 | 1.9190 | 47.33 | 2 | 332.5 | 3.2 | 152.5 | 22.2 |
| 4 0 0 | 1.9178 | 47.36 | 2 | 19.8 | 0.0 | 54.9 | 2.9 |
| 4 0 −2 | 1.9174 | 47.37 | 2 | 48.0 | 0.1 | 47.0 | 2.1 |
| −2 2 6 | 1.9166 | 47.40 | 2 | 346.8 | 3.5 | 171.3 | 27.9 |
| 0 4 1 | 1.9032 | 47.75 | 2 | 134.2 | 0.5 | 55.3 | 2.9 |
| 2 −2 6 | 1.8977 | 47.90 | 2 | 361.4 | 3.7 | 174.1 | 28.3 |
| 2 2 −7 | 1.8975 | 47.90 | 2 | 366.2 | 3.8 | 170.1 | 27.0 |
| 0 1 8 | 1.8787 | 48.41 | 2 | 203.7 | 1.1 | 57.0 | 3.0 |
| 2 2 6 | 1.7612 | 51.87 | 2 | 649.1 | 9.9 | 179.4 | 26.3 |
| −2 2 7 | 1.7591 | 51.94 | 2 | 644.7 | 9.7 | 161.8 | 21.4 |
| 2 −2 7 | 1.7421 | 52.48 | 2 | 652.0 | 9.7 | 144.8 | 16.8 |
| 2 2 −8 | 1.7418 | 52.49 | 2 | 669.5 | 10.2 | 160.2 | 20.6 |
| 2 4 0 | 1.7245 | 53.06 | 2 | 278.8 | 1.7 | 21.0 | 0.3 |
| 4 2 0 | 1.7118 | 53.49 | 2 | 281.1 | 1.7 | 19.3 | 0.3 |
| −4 2 2 | 1.7096 | 53.56 | 2 | 287.3 | 1.8 | 13.2 | 0.1 |
| 0 2 8 | 1.6978 | 53.96 | 2 | 620.9 | 8.2 | 50.6 | 2.0 |
| 2 0 8 | 1.6850 | 54.41 | 2 | 599.9 | 7.6 | 37.8 | 1.1 |
| 2 0 −9 | 1.6837 | 54.45 | 2 | 663.2 | 9.2 | 58.0 | 2.5 |
| 0 2 −9 | 1.6780 | 54.65 | 2 | 640.1 | 8.5 | 64.5 | 3.1 |
| 2 4 −4 | 1.6758 | 54.73 | 2 | 333.8 | 2.3 | 55.0 | 2.3 |
| 0 4 4 | 1.6756 | 54.74 | 2 | 446.1 | 4.1 | 46.9 | 1.7 |
| 2 −4 3 | 1.6746 | 54.77 | 2 | 348.0 | 2.5 | 42.9 | 1.4 |
| −2 3 6 | 1.6558 | 55.45 | 2 | 287.5 | 1.7 | 69.1 | 3.5 |
| 0 4 −6 | 1.6533 | 55.54 | 2 | 335.6 | 2.3 | 89.0 | 5.8 |
| 4 0 4 | 1.6519 | 55.59 | 2 | 438.0 | 3.8 | 42.4 | 1.3 |
| 4 0 −6 | 1.6505 | 55.64 | 2 | 419.1 | 3.5 | 47.6 | 1.7 |
| 2 4 2 | 1.6356 | 56.19 | 2 | 692.2 | 9.3 | 92.9 | 6.2 |
| −2 4 3 | 1.6337 | 56.26 | 2 | 749.3 | 10.9 | 113.5 | 9.3 |
| 4 2 2 | 1.6228 | 56.67 | 2 | 751.6 | 10.8 | 113.2 | 9.1 |
| 2 4 −5 | 1.6205 | 56.76 | 2 | 757.7 | 10.9 | 101.7 | 7.3 |
| −4 2 4 | 1.6205 | 56.76 | 2 | 834.3 | 13.3 | 122.6 | 10.6 |
| 2 2 7 | 1.6198 | 56.79 | 2 | 163.4 | 0.5 | 53.4 | 2.0 |
| 2 −4 4 | 1.6196 | 56.80 | 2 | 734.8 | 10.3 | 112.5 | 9.0 |
| −2 2 8 | 1.6180 | 56.86 | 2 | 272.7 | 1.4 | 75.3 | 4.0 |
| 4 2 −5 | 1.6147 | 56.99 | 2 | 837.9 | 13.3 | 119.5 | 10.1 |
| 4 −2 3 | 1.6143 | 57.00 | 2 | 772.9 | 11.3 | 107.8 | 8.2 |
| 2 −2 8 | 1.6029 | 57.45 | 2 | 404.4 | 3.0 | 116.6 | 9.5 |
| 2 2 −9 | 1.6025 | 57.46 | 2 | 498.3 | 4.6 | 139.6 | 13.6 |
| 0 4 5 | 1.5838 | 58.20 | 2 | 161.4 | 0.5 | 134.5 | 12.3 |
| 3 −3 5 | 1.5796 | 58.37 | 2 | 189.8 | 0.6 | 54.3 | 2.0 |
| 0 5 −1 | 1.5624 | 59.08 | 2 | 225.3 | 0.9 | 56.6 | 2.1 |
| 4 0 5 | 1.5620 | 59.10 | 2 | 114.5 | 0.2 | 146.5 | 14.3 |
| 0 4 −7 | 1.5612 | 59.13 | 2 | 216.3 | 0.8 | 116.1 | 9.0 |
| 4 0 −7 | 1.5606 | 59.15 | 2 | 107.2 | 0.2 | 143.0 | 13.6 |
| 0 5 −2 | 1.5564 | 59.33 | 2 | 221.9 | 0.8 | 61.3 | 2.5 |
| 2 4 −6 | 1.5553 | 59.38 | 2 | 407.1 | 2.9 | 65.1 | 2.8 |
| 2 −4 5 | 1.5546 | 59.40 | 2 | 360.9 | 2.2 | 62.2 | 2.6 |
| 4 2 −6 | 1.5510 | 59.56 | 2 | 350.9 | 2.1 | 54.2 | 1.9 |
| −2 3 7 | 1.5479 | 59.69 | 2 | 273.2 | 1.3 | 65.2 | 2.8 |
| 0 3 8 | 1.5013 | 61.74 | 2 | 124.7 | 0.2 | 55.8 | 1.9 |
| 2 2 8 | 1.4944 | 62.06 | 2 | 296.4 | 1.4 | 64.3 | 2.6 |
| −2 2 9 | 1.4929 | 62.13 | 2 | 252.2 | 1.0 | 54.7 | 1.8 |
| 0 4 6 | 1.4923 | 62.15 | 2 | 417.1 | 2.7 | 39.4 | 1.0 |
| −2 1 10 | 1.4792 | 62.77 | 2 | 194.2 | 0.6 | 57.1 | 2.0 |
| 2 −3 8 | 1.4785 | 62.80 | 2 | 152.5 | 0.4 | 53.8 | 1.8 |
| 4 0 6 | 1.4726 | 63.08 | 2 | 523.4 | 4.1 | 49.3 | 1.5 |
| 4 0 −8 | 1.4712 | 63.15 | 2 | 539.1 | 4.4 | 48.9 | 1.4 |
| 0 4 −8 | 1.4703 | 63.19 | 2 | 476.6 | 3.4 | 62.5 | 2.3 |
| 0 0 11 | 1.4462 | 64.37 | 2 | 260.2 | 1.0 | 104.5 | 6.4 |
| 2 0 10 | 1.4110 | 66.18 | 2 | 326.7 | 1.4 | 55.2 | 1.7 |
| 0 4 7 | 1.4039 | 66.55 | 2 | 201.6 | 0.5 | 62.5 | 2.2 |
| 0 5 4 | 1.3972 | 66.92 | 2 | 204.7 | 0.6 | 55.2 | 1.7 |
| 0 1 11 | 1.3952 | 67.03 | 2 | 197.0 | 0.5 | 55.7 | 1.7 |
| 4 0 −9 | 1.3849 | 67.59 | 2 | 328.9 | 1.4 | 56.0 | 1.7 |
| 2 2 9 | 1.3836 | 67.66 | 2 | 212.8 | 0.6 | 80.2 | 3.5 |
| 0 4 −9 | 1.3830 | 67.70 | 2 | 415.4 | 2.2 | 67.4 | 2.5 |
| −2 2 10 | 1.3824 | 67.73 | 2 | 181.2 | 0.4 | 61.2 | 2.0 |
| 4 4 −2 | 1.3742 | 68.19 | 2 | 792.9 | 8.0 | 265.4 | 38.1 |
| 4 −4 0 | 1.3725 | 68.28 | 2 | 828.0 | 8.7 | 285.5 | 44.0 |
| 4 4 −1 | 1.3704 | 68.40 | 2 | 298.4 | 1.1 | 147.7 | 11.7 |
| −4 4 1 | 1.3686 | 68.51 | 2 | 283.3 | 1.0 | 123.4 | 8.2 |
| −4 1 9 | 1.3460 | 69.82 | 2 | 170.0 | 0.4 | 57.8 | 1.8 |

### Limits

As a test, six supercells were drawn from the harmonic phonons' own distribution of displacements, with zero-point motion. This is the rms force that the harmonic constants miss in them, as a share of the whole, at the first of 100, 300 and 600 K where it passes 40%. The test's supercell is smaller than the phonons', and has harmonic constants of its own. A large share need not shift an element's mean frequency much.

| T (K) | All atoms of S33 | O | Zn | Ce | Tl |
| --- | --- | --- | --- | --- | --- |
| 300 | 37% | 34% | 39% | 28% | 70% |
| 600 | 72% | 69% | 52% | 42% | 95% |

Texture, absorption, anomalous scattering and diffuse scattering are left out. In S33 72% of the rms force at 600 K isn't harmonic, so its values at that temperature and above are rough. For Tl in S33 70% of the rms force isn't harmonic at 300 K, so that element's motion is rough from there. No separate long-range electric term is added to the phonons, so the splitting of longitudinal from transverse optical modes is missing at Γ and rough near it.

## Local structure and the atoms' vibrations of polymorph S33

The phonons here are calculated in the learned interatomic potential that was used for the structure search.

Total scattering and X-ray absorption fine structure see distances between atoms, blurred by vibration. Neighbours tend to move together, so the blur is less than their separate motions would give. For two atoms joined by the unit vector d, the mean square relative displacement is σ² = d·U₁·d + d·U₂·d − 2⟨(d·u₁)(d·u₂)⟩, where U is an atom's own mean square displacement and the last term is summed over all the phonons with their phases.

### Polymorph S33

The phonons are the learned potential's, from a supercell of 2752 atoms and a mesh of 8×8×4 wave vectors. Distances are those of its static structure, with no thermal expansion.

#### Near contacts

Each row is a set of contacts that symmetry makes equal, in the first shell of its two elements. Two elements are listed if their shortest distance is within 1.25 times the larger of their nearest-neighbour distances. A shell ends at the widest gap in their distances that begins within 1.35 times the shortest. σ² is in Å². The last column is the share of the two atoms' separate motion at 300 K that their moving together removes.

| Pair | Length (Å) | In the primitive cell | σ² at 20 K | σ² at 100 K | σ² at 200 K | σ² at 300 K | σ² at 450 K | σ² at 600 K | Correlation |
| --- | --- | --- | --- | --- | --- | --- | --- | --- | --- |
| Zn–O | 1.915 | 1 | 0.0026 | 0.0027 | 0.0030 | 0.0035 | 0.0045 | 0.0057 | 76% |
| Zn–O | 1.919 | 1 | 0.0026 | 0.0027 | 0.0030 | 0.0035 | 0.0045 | 0.0056 | 76% |
| Zn–O | 1.919 | 1 | 0.0027 | 0.0027 | 0.0030 | 0.0035 | 0.0044 | 0.0055 | 87% |
| Zn–O | 1.940 | 1 | 0.0028 | 0.0029 | 0.0033 | 0.0039 | 0.0051 | 0.0065 | 77% |
| Zn–O | 1.943 | 1 | 0.0029 | 0.0029 | 0.0032 | 0.0038 | 0.0049 | 0.0062 | 75% |
| Zn–O | 1.951 | 1 | 0.0029 | 0.0031 | 0.0038 | 0.0046 | 0.0062 | 0.0079 | 64% |
| Zn–O | 1.955 | 1 | 0.0029 | 0.0030 | 0.0034 | 0.0042 | 0.0055 | 0.0069 | 74% |
| Zn–O | 1.957 | 1 | 0.0031 | 0.0033 | 0.0040 | 0.0050 | 0.0067 | 0.0085 | 61% |
| Zn–O | 1.958 | 1 | 0.0028 | 0.0030 | 0.0034 | 0.0041 | 0.0054 | 0.0068 | 75% |
| Zn–O | 1.968 | 1 | 0.0031 | 0.0033 | 0.0041 | 0.0051 | 0.0069 | 0.0088 | 60% |
| Zn–O | 1.969 | 1 | 0.0030 | 0.0031 | 0.0036 | 0.0043 | 0.0056 | 0.0071 | 70% |
| Zn–O | 1.970 | 1 | 0.0032 | 0.0034 | 0.0041 | 0.0052 | 0.0070 | 0.0089 | 59% |
| Zn–O | 1.971 | 1 | 0.0028 | 0.0029 | 0.0034 | 0.0041 | 0.0054 | 0.0068 | 65% |
| Zn–O | 1.971 | 1 | 0.0030 | 0.0031 | 0.0035 | 0.0041 | 0.0054 | 0.0068 | 70% |
| Zn–O | 1.976 | 1 | 0.0032 | 0.0033 | 0.0038 | 0.0046 | 0.0061 | 0.0078 | 82% |
| Zn–O | 1.983 | 1 | 0.0032 | 0.0035 | 0.0043 | 0.0054 | 0.0073 | 0.0094 | 58% |
| Zn–O | 1.988 | 1 | 0.0033 | 0.0035 | 0.0043 | 0.0054 | 0.0073 | 0.0094 | 60% |
| Zn–O | 1.991 | 1 | 0.0033 | 0.0036 | 0.0045 | 0.0057 | 0.0078 | 0.0100 | 57% |
| Zn–O | 1.999 | 1 | 0.0033 | 0.0035 | 0.0043 | 0.0054 | 0.0073 | 0.0094 | 74% |
| Zn–O | 2.000 | 1 | 0.0032 | 0.0034 | 0.0039 | 0.0049 | 0.0065 | 0.0083 | 76% |
| Zn–O | 2.001 | 1 | 0.0034 | 0.0037 | 0.0047 | 0.0061 | 0.0083 | 0.0107 | 55% |
| Zn–O | 2.005 | 1 | 0.0035 | 0.0038 | 0.0046 | 0.0059 | 0.0080 | 0.0103 | 70% |
| Zn–O | 2.020 | 1 | 0.0034 | 0.0038 | 0.0047 | 0.0059 | 0.0081 | 0.0104 | 59% |
| Zn–O | 2.036 | 1 | 0.0039 | 0.0041 | 0.0050 | 0.0064 | 0.0088 | 0.0114 | 77% |
| Zn–O | 2.038 | 1 | 0.0041 | 0.0048 | 0.0064 | 0.0085 | 0.0120 | 0.0156 | 56% |
| Zn–O | 2.042 | 1 | 0.0033 | 0.0037 | 0.0048 | 0.0062 | 0.0085 | 0.0110 | 55% |
| Zn–O | 2.051 | 1 | 0.0035 | 0.0039 | 0.0051 | 0.0066 | 0.0091 | 0.0117 | 55% |
| Zn–O | 2.054 | 1 | 0.0038 | 0.0041 | 0.0053 | 0.0068 | 0.0094 | 0.0121 | 53% |
| Zn–O | 2.055 | 1 | 0.0038 | 0.0042 | 0.0054 | 0.0070 | 0.0096 | 0.0125 | 52% |
| Zn–O | 2.059 | 1 | 0.0036 | 0.0041 | 0.0054 | 0.0070 | 0.0098 | 0.0127 | 54% |
| Zn–O | 2.063 | 1 | 0.0036 | 0.0040 | 0.0052 | 0.0068 | 0.0094 | 0.0122 | 49% |
| Zn–O | 2.065 | 1 | 0.0037 | 0.0041 | 0.0054 | 0.0070 | 0.0097 | 0.0125 | 48% |
| Zn–O | 2.079 | 1 | 0.0040 | 0.0044 | 0.0058 | 0.0076 | 0.0106 | 0.0137 | 51% |
| Zn–O | 2.144 | 1 | 0.0049 | 0.0062 | 0.0091 | 0.0125 | 0.0179 | 0.0235 | 50% |
| Zn–O | 2.220 | 1 | 0.0067 | 0.0116 | 0.0198 | 0.0286 | 0.0420 | 0.0557 | −8% |
| Ce–O | 2.207 | 1 | 0.0030 | 0.0034 | 0.0044 | 0.0057 | 0.0078 | 0.0101 | 57% |
| Ce–O | 2.207 | 1 | 0.0032 | 0.0034 | 0.0042 | 0.0054 | 0.0074 | 0.0095 | 58% |
| Ce–O | 2.226 | 1 | 0.0030 | 0.0032 | 0.0038 | 0.0048 | 0.0065 | 0.0083 | 58% |
| Ce–O | 2.240 | 1 | 0.0035 | 0.0039 | 0.0051 | 0.0066 | 0.0092 | 0.0120 | 56% |
| Ce–O | 2.245 | 1 | 0.0033 | 0.0036 | 0.0045 | 0.0058 | 0.0081 | 0.0104 | 45% |
| Ce–O | 2.248 | 1 | 0.0034 | 0.0037 | 0.0047 | 0.0061 | 0.0085 | 0.0110 | 47% |
| Ce–O | 2.249 | 1 | 0.0032 | 0.0034 | 0.0043 | 0.0054 | 0.0074 | 0.0096 | 54% |
| Ce–O | 2.249 | 1 | 0.0034 | 0.0037 | 0.0048 | 0.0062 | 0.0086 | 0.0111 | 44% |
| Ce–O | 2.254 | 1 | 0.0034 | 0.0038 | 0.0049 | 0.0064 | 0.0089 | 0.0115 | 50% |
| Ce–O | 2.254 | 1 | 0.0033 | 0.0035 | 0.0043 | 0.0055 | 0.0076 | 0.0098 | 59% |
| Ce–O | 2.262 | 1 | 0.0035 | 0.0038 | 0.0049 | 0.0063 | 0.0088 | 0.0114 | 48% |
| Ce–O | 2.263 | 1 | 0.0037 | 0.0042 | 0.0055 | 0.0073 | 0.0102 | 0.0132 | 44% |
| Ce–O | 2.264 | 1 | 0.0035 | 0.0038 | 0.0050 | 0.0065 | 0.0090 | 0.0116 | 50% |
| Ce–O | 2.271 | 1 | 0.0035 | 0.0039 | 0.0052 | 0.0068 | 0.0094 | 0.0122 | 51% |
| Ce–O | 2.280 | 1 | 0.0034 | 0.0038 | 0.0049 | 0.0063 | 0.0088 | 0.0113 | 42% |
| Ce–O | 2.283 | 1 | 0.0035 | 0.0039 | 0.0050 | 0.0066 | 0.0091 | 0.0118 | 45% |
| Ce–O | 2.285 | 1 | 0.0034 | 0.0037 | 0.0047 | 0.0060 | 0.0083 | 0.0108 | 45% |
| Ce–O | 2.286 | 1 | 0.0036 | 0.0040 | 0.0053 | 0.0070 | 0.0098 | 0.0127 | 41% |
| Ce–O | 2.291 | 1 | 0.0035 | 0.0038 | 0.0049 | 0.0064 | 0.0089 | 0.0115 | 42% |
| Ce–O | 2.294 | 1 | 0.0034 | 0.0036 | 0.0046 | 0.0059 | 0.0082 | 0.0106 | 42% |
| Ce–O | 2.297 | 1 | 0.0038 | 0.0043 | 0.0058 | 0.0076 | 0.0107 | 0.0140 | 36% |
| Ce–O | 2.300 | 1 | 0.0035 | 0.0039 | 0.0050 | 0.0065 | 0.0091 | 0.0117 | 40% |
| Ce–O | 2.301 | 1 | 0.0039 | 0.0044 | 0.0060 | 0.0080 | 0.0113 | 0.0147 | 45% |
| Ce–O | 2.301 | 1 | 0.0036 | 0.0039 | 0.0052 | 0.0068 | 0.0094 | 0.0122 | 39% |
| Ce–O | 2.301 | 1 | 0.0036 | 0.0040 | 0.0053 | 0.0070 | 0.0098 | 0.0127 | 41% |
| Ce–O | 2.303 | 1 | 0.0035 | 0.0038 | 0.0049 | 0.0063 | 0.0088 | 0.0114 | 40% |
| Ce–O | 2.304 | 1 | 0.0035 | 0.0038 | 0.0050 | 0.0065 | 0.0090 | 0.0116 | 40% |
| Ce–O | 2.304 | 1 | 0.0035 | 0.0038 | 0.0049 | 0.0064 | 0.0089 | 0.0116 | 41% |
| Ce–O | 2.306 | 1 | 0.0035 | 0.0039 | 0.0050 | 0.0066 | 0.0091 | 0.0118 | 44% |
| Ce–O | 2.308 | 1 | 0.0033 | 0.0036 | 0.0046 | 0.0059 | 0.0082 | 0.0106 | 48% |
| Ce–O | 2.309 | 1 | 0.0036 | 0.0040 | 0.0053 | 0.0069 | 0.0096 | 0.0125 | 44% |
| Ce–O | 2.311 | 1 | 0.0035 | 0.0038 | 0.0049 | 0.0064 | 0.0089 | 0.0115 | 40% |
| Ce–O | 2.311 | 1 | 0.0036 | 0.0040 | 0.0053 | 0.0069 | 0.0097 | 0.0125 | 39% |
| Ce–O | 2.311 | 1 | 0.0035 | 0.0038 | 0.0048 | 0.0063 | 0.0087 | 0.0113 | 42% |
| Ce–O | 2.314 | 1 | 0.0037 | 0.0040 | 0.0052 | 0.0068 | 0.0094 | 0.0122 | 43% |
| Ce–O | 2.315 | 1 | 0.0036 | 0.0040 | 0.0053 | 0.0069 | 0.0096 | 0.0125 | 41% |
| Ce–O | 2.316 | 1 | 0.0041 | 0.0047 | 0.0065 | 0.0087 | 0.0123 | 0.0160 | 40% |
| Ce–O | 2.317 | 1 | 0.0039 | 0.0044 | 0.0059 | 0.0079 | 0.0111 | 0.0145 | 40% |
| Ce–O | 2.319 | 1 | 0.0037 | 0.0040 | 0.0053 | 0.0070 | 0.0097 | 0.0126 | 44% |
| Ce–O | 2.321 | 1 | 0.0040 | 0.0047 | 0.0065 | 0.0087 | 0.0124 | 0.0162 | 31% |
| Ce–O | 2.326 | 1 | 0.0038 | 0.0042 | 0.0056 | 0.0074 | 0.0104 | 0.0135 | 36% |
| Ce–O | 2.326 | 1 | 0.0041 | 0.0046 | 0.0064 | 0.0086 | 0.0121 | 0.0158 | 41% |
| Ce–O | 2.326 | 1 | 0.0036 | 0.0040 | 0.0052 | 0.0068 | 0.0095 | 0.0123 | 40% |
| Ce–O | 2.327 | 1 | 0.0037 | 0.0041 | 0.0053 | 0.0070 | 0.0097 | 0.0126 | 39% |
| Ce–O | 2.329 | 1 | 0.0040 | 0.0045 | 0.0061 | 0.0081 | 0.0114 | 0.0149 | 41% |
| Ce–O | 2.330 | 1 | 0.0037 | 0.0041 | 0.0054 | 0.0072 | 0.0100 | 0.0130 | 36% |
| Ce–O | 2.332 | 1 | 0.0040 | 0.0044 | 0.0058 | 0.0077 | 0.0108 | 0.0140 | 40% |
| Ce–O | 2.333 | 1 | 0.0040 | 0.0047 | 0.0066 | 0.0088 | 0.0125 | 0.0163 | 38% |
| Ce–O | 2.337 | 1 | 0.0037 | 0.0041 | 0.0053 | 0.0070 | 0.0098 | 0.0127 | 43% |
| Ce–O | 2.337 | 1 | 0.0041 | 0.0046 | 0.0062 | 0.0083 | 0.0117 | 0.0153 | 39% |
| Ce–O | 2.339 | 1 | 0.0038 | 0.0042 | 0.0055 | 0.0073 | 0.0102 | 0.0132 | 38% |
| Ce–O | 2.342 | 1 | 0.0038 | 0.0043 | 0.0057 | 0.0076 | 0.0107 | 0.0139 | 35% |
| Ce–O | 2.345 | 1 | 0.0042 | 0.0047 | 0.0064 | 0.0085 | 0.0120 | 0.0157 | 37% |
| Ce–O | 2.345 | 1 | 0.0037 | 0.0041 | 0.0054 | 0.0071 | 0.0099 | 0.0129 | 38% |
| Ce–O | 2.347 | 1 | 0.0038 | 0.0042 | 0.0056 | 0.0075 | 0.0105 | 0.0136 | 34% |
| Ce–O | 2.350 | 1 | 0.0041 | 0.0046 | 0.0062 | 0.0083 | 0.0118 | 0.0153 | 39% |
| Ce–O | 2.350 | 1 | 0.0039 | 0.0043 | 0.0057 | 0.0076 | 0.0107 | 0.0139 | 34% |
| Ce–O | 2.350 | 1 | 0.0037 | 0.0041 | 0.0054 | 0.0071 | 0.0099 | 0.0128 | 38% |
| Ce–O | 2.356 | 1 | 0.0040 | 0.0046 | 0.0064 | 0.0086 | 0.0121 | 0.0158 | 34% |
| Ce–O | 2.356 | 1 | 0.0038 | 0.0043 | 0.0057 | 0.0076 | 0.0106 | 0.0138 | 34% |
| Ce–O | 2.359 | 1 | 0.0037 | 0.0040 | 0.0053 | 0.0070 | 0.0097 | 0.0126 | 40% |
| Ce–O | 2.361 | 1 | 0.0043 | 0.0050 | 0.0069 | 0.0093 | 0.0132 | 0.0173 | 35% |
| Ce–O | 2.361 | 1 | 0.0038 | 0.0043 | 0.0057 | 0.0076 | 0.0106 | 0.0138 | 36% |
| Ce–O | 2.362 | 1 | 0.0044 | 0.0053 | 0.0076 | 0.0103 | 0.0148 | 0.0193 | 33% |
| Ce–O | 2.365 | 1 | 0.0037 | 0.0042 | 0.0055 | 0.0073 | 0.0102 | 0.0133 | 35% |
| Ce–O | 2.367 | 1 | 0.0039 | 0.0044 | 0.0060 | 0.0079 | 0.0112 | 0.0146 | 34% |
| Ce–O | 2.371 | 1 | 0.0045 | 0.0054 | 0.0078 | 0.0106 | 0.0152 | 0.0200 | 32% |
| Ce–O | 2.372 | 1 | 0.0038 | 0.0043 | 0.0058 | 0.0077 | 0.0108 | 0.0141 | 35% |
| Ce–O | 2.373 | 1 | 0.0038 | 0.0042 | 0.0055 | 0.0073 | 0.0102 | 0.0132 | 35% |
| Ce–O | 2.379 | 1 | 0.0040 | 0.0044 | 0.0060 | 0.0080 | 0.0113 | 0.0147 | 32% |
| Ce–O | 2.383 | 1 | 0.0041 | 0.0048 | 0.0067 | 0.0090 | 0.0128 | 0.0167 | 28% |
| Ce–O | 2.384 | 1 | 0.0045 | 0.0053 | 0.0076 | 0.0103 | 0.0148 | 0.0193 | 36% |
| Ce–O | 2.385 | 1 | 0.0039 | 0.0044 | 0.0059 | 0.0078 | 0.0110 | 0.0143 | 35% |
| Ce–O | 2.385 | 1 | 0.0039 | 0.0044 | 0.0059 | 0.0079 | 0.0111 | 0.0144 | 34% |
| Ce–O | 2.391 | 1 | 0.0042 | 0.0050 | 0.0071 | 0.0097 | 0.0138 | 0.0181 | 27% |
| Ce–O | 2.391 | 1 | 0.0046 | 0.0057 | 0.0084 | 0.0115 | 0.0165 | 0.0217 | 28% |
| Ce–O | 2.396 | 1 | 0.0039 | 0.0045 | 0.0062 | 0.0083 | 0.0117 | 0.0152 | 33% |
| Ce–O | 2.400 | 1 | 0.0039 | 0.0043 | 0.0058 | 0.0076 | 0.0107 | 0.0140 | 33% |
| Ce–O | 2.402 | 1 | 0.0042 | 0.0049 | 0.0068 | 0.0091 | 0.0129 | 0.0169 | 30% |
| Ce–O | 2.402 | 1 | 0.0039 | 0.0044 | 0.0059 | 0.0079 | 0.0111 | 0.0145 | 32% |
| Ce–O | 2.407 | 1 | 0.0050 | 0.0060 | 0.0088 | 0.0121 | 0.0174 | 0.0228 | 28% |
| Ce–O | 2.408 | 1 | 0.0043 | 0.0051 | 0.0072 | 0.0099 | 0.0141 | 0.0184 | 26% |
| Ce–O | 2.412 | 1 | 0.0044 | 0.0052 | 0.0073 | 0.0100 | 0.0143 | 0.0187 | 23% |
| Ce–O | 2.425 | 1 | 0.0043 | 0.0051 | 0.0073 | 0.0099 | 0.0142 | 0.0185 | 23% |
| Ce–O | 2.429 | 1 | 0.0046 | 0.0056 | 0.0081 | 0.0111 | 0.0160 | 0.0209 | 17% |
| Ce–O | 2.436 | 1 | 0.0045 | 0.0055 | 0.0080 | 0.0109 | 0.0157 | 0.0205 | 19% |
| Ce–O | 2.450 | 1 | 0.0046 | 0.0054 | 0.0078 | 0.0107 | 0.0154 | 0.0201 | 22% |
| Ce–O | 2.453 | 1 | 0.0048 | 0.0057 | 0.0084 | 0.0115 | 0.0165 | 0.0216 | 18% |
| Ce–O | 2.474 | 1 | 0.0069 | 0.0115 | 0.0196 | 0.0284 | 0.0418 | 0.0554 | 6% |
| Ce–O | 2.488 | 1 | 0.0064 | 0.0097 | 0.0160 | 0.0229 | 0.0336 | 0.0444 | 9% |
| Ce–O | 2.512 | 1 | 0.0055 | 0.0069 | 0.0105 | 0.0147 | 0.0212 | 0.0280 | 10% |
| Ce–O | 2.519 | 1 | 0.0051 | 0.0062 | 0.0093 | 0.0128 | 0.0185 | 0.0243 | 14% |
| Ce–O | 2.535 | 1 | 0.0050 | 0.0064 | 0.0096 | 0.0134 | 0.0193 | 0.0254 | 10% |
| Tl–O | 2.310 | 1 | 0.0035 | 0.0040 | 0.0052 | 0.0069 | 0.0096 | 0.0125 | 62% |
| Tl–O | 2.320 | 1 | 0.0038 | 0.0044 | 0.0059 | 0.0079 | 0.0111 | 0.0144 | 76% |
| Tl–O | 2.365 | 1 | 0.0041 | 0.0052 | 0.0077 | 0.0105 | 0.0150 | 0.0197 | 77% |
| Tl–O | 2.368 | 1 | 0.0046 | 0.0053 | 0.0074 | 0.0100 | 0.0143 | 0.0188 | 75% |
| Tl–O | 2.404 | 1 | 0.0048 | 0.0057 | 0.0081 | 0.0111 | 0.0160 | 0.0210 | 76% |
| Tl–O | 2.417 | 1 | 0.0036 | 0.0049 | 0.0073 | 0.0099 | 0.0142 | 0.0186 | 55% |
| Tl–O | 2.457 | 1 | 0.0057 | 0.0073 | 0.0112 | 0.0157 | 0.0228 | 0.0301 | 54% |
| Tl–O | 2.497 | 1 | 0.0069 | 0.0100 | 0.0166 | 0.0238 | 0.0349 | 0.0462 | 52% |
| Tl–O | 2.499 | 1 | 0.0046 | 0.0064 | 0.0099 | 0.0138 | 0.0200 | 0.0264 | 36% |
| Tl–O | 2.532 | 1 | 0.0081 | 0.0141 | 0.0247 | 0.0359 | 0.0531 | 0.0705 | 41% |
| Tl–O | 2.533 | 1 | 0.0062 | 0.0092 | 0.0150 | 0.0214 | 0.0313 | 0.0414 | 43% |
| Tl–O | 2.592 | 1 | 0.0046 | 0.0080 | 0.0133 | 0.0191 | 0.0279 | 0.0369 | 21% |
| Tl–O | 2.634 | 1 | 0.0080 | 0.0137 | 0.0238 | 0.0346 | 0.0512 | 0.0680 | 30% |
| Tl–O | 2.644 | 1 | 0.0055 | 0.0109 | 0.0190 | 0.0276 | 0.0407 | 0.0539 | 19% |
| Tl–O | 2.645 | 1 | 0.0071 | 0.0138 | 0.0243 | 0.0353 | 0.0523 | 0.0694 | 21% |
| Tl–O | 2.685 | 1 | 0.0088 | 0.0177 | 0.0319 | 0.0468 | 0.0695 | 0.0923 | 8% |
| Tl–O | 2.691 | 1 | 0.0068 | 0.0128 | 0.0224 | 0.0326 | 0.0481 | 0.0638 | 19% |
| Tl–O | 2.709 | 1 | 0.0060 | 0.0109 | 0.0188 | 0.0272 | 0.0401 | 0.0532 | 14% |
| Tl–O | 2.786 | 1 | 0.0085 | 0.0163 | 0.0291 | 0.0425 | 0.0630 | 0.0837 | 4% |
| Tl–O | 2.803 | 1 | 0.0154 | 0.0511 | 0.0989 | 0.1472 | 0.2201 | 0.2931 | −52% |
| Tl–O | 2.818 | 1 | 0.0069 | 0.0156 | 0.0283 | 0.0414 | 0.0614 | 0.0816 | −3% |
| Tl–O | 2.834 | 1 | 0.0067 | 0.0130 | 0.0229 | 0.0333 | 0.0492 | 0.0653 | 1% |
| Tl–O | 2.903 | 1 | 0.0182 | 0.0600 | 0.1164 | 0.1736 | 0.2596 | 0.3458 | −45% |

Where a shell is narrow, a measurement sees its thermal σ² and the static variance of its lengths added together. By kind, and split at any gap of over 0.2 Å, these are:

| Pair | Contacts in the primitive cell | Mean length (Å) | Static variance (Å²) | Thermal σ² at 20 K (Å²) | At 300 K | Range of lengths (Å) | Range of σ² at 300 K |
| --- | --- | --- | --- | --- | --- | --- | --- |
| Zn–O | 35 | 2.005 | 0.0040 | 0.0034 | 0.0063 | 1.915 to 2.220 | 0.0035 to 0.0286 |
| Ce–O | 93 | 2.340 | 0.0044 | 0.0039 | 0.0083 | 2.207 to 2.535 | 0.0048 to 0.0284 |
| Tl–O | 23 | 2.585 | 0.0300 | 0.0069 | 0.0360 | 2.310 to 2.903 | 0.0069 to 0.1736 |

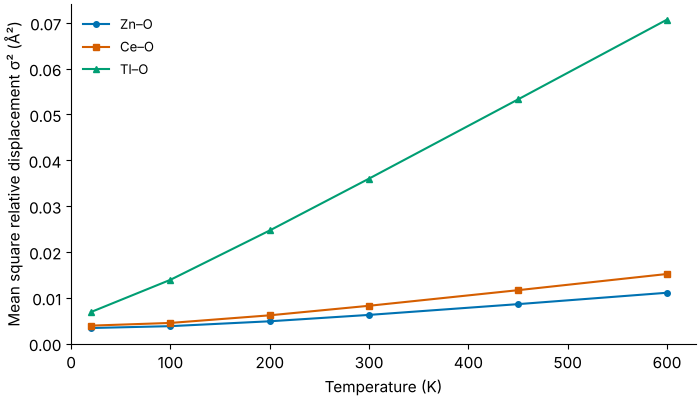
The mean σ² of each kind of near contact in S33. A stiff bond has a small value that rises slowly.

#### Pair distribution

Every pair within 13.5 Å adds a Gaussian of variance σ² at its distance. With ρᵢⱼ(r) the pairs of two elements per Å and per atom, each counted from both of its atoms, ρ the atoms per Å³ and w an element's weight, G(r) = Σ wᵢ·wⱼ·ρᵢⱼ(r)/(⟨w⟩²·r) − 4πr·ρ. Here ρ = 1/14.694. For X-rays w is taken as the atomic number, and for neutrons it is the natural element's scattering length in pymatgen's table. At 300 K, in 1/Å²:

| r (Å) | X-rays | neutrons |
| --- | --- | --- |
| 1.20 | −1.03 | −1.03 |
| 1.30 | −1.11 | −1.11 |
| 1.40 | −1.20 | −1.20 |
| 1.50 | −1.28 | −1.28 |
| 1.60 | −1.37 | −1.37 |
| 1.70 | −1.45 | −1.45 |
| 1.80 | −1.50 | −1.40 |
| 1.90 | −1.19 | −0.19 |
| 2.00 | −1.04 | 0.48 |
| 2.10 | −1.29 | −0.51 |
| 2.20 | −0.47 | 0.34 |
| 2.30 | 0.84 | 2.26 |
| 2.40 | 0.24 | 1.46 |
| 2.50 | −1.07 | −0.19 |
| 2.60 | −1.61 | 0.28 |
| 2.70 | −1.72 | 1.76 |
| 2.80 | −1.91 | 0.53 |
| 2.90 | −1.98 | −1.21 |
| 3.00 | −1.57 | −1.42 |
| 3.10 | −0.62 | −0.94 |
| 3.20 | 0.84 | −0.27 |
| 3.30 | 1.84 | 0.07 |
| 3.40 | 1.46 | −0.20 |
| 3.50 | 0.81 | −0.46 |
| 3.60 | 1.01 | −0.10 |
| 3.70 | 3.67 | 1.21 |
| 3.80 | 8.34 | 2.76 |
| 3.90 | 5.46 | 1.89 |
| 4.00 | 0.69 | −0.24 |
| 4.10 | −1.02 | −1.45 |
| 4.20 | −1.44 | −1.48 |
| 4.30 | −1.08 | −0.42 |
| 4.40 | 0.00 | 1.52 |
| 4.50 | 0.51 | 2.72 |
| 4.60 | −0.70 | 1.67 |
| 4.70 | −2.01 | 0.03 |
| 4.80 | −2.49 | −1.02 |
| 4.90 | −2.58 | −1.64 |
| 5.00 | −2.50 | −1.99 |
| 5.10 | −2.36 | −2.09 |
| 5.20 | −2.00 | −1.89 |
| 5.30 | −0.82 | −1.16 |
| 5.40 | 1.03 | −0.16 |
| 5.50 | 0.79 | −0.32 |
| 5.60 | −0.68 | −1.08 |
| 5.70 | −0.81 | −0.65 |
| 5.80 | 0.04 | 0.92 |
| 5.90 | 0.46 | 2.20 |
| 6.00 | −0.16 | 2.34 |
| 6.10 | −0.90 | 1.44 |
| 6.20 | −0.98 | 0.07 |
| 6.30 | −0.27 | −0.64 |
| 6.40 | 0.79 | −0.35 |
| 6.50 | 2.99 | 0.79 |
| 6.60 | 5.69 | 1.84 |
| 6.70 | 5.00 | 1.45 |
| 6.80 | 2.05 | 0.25 |
| 6.90 | 0.68 | 0.00 |
| 7.00 | 0.97 | 0.72 |
| 7.10 | 0.65 | 0.40 |
| 7.20 | −0.74 | −1.23 |
| 7.30 | −2.02 | −2.32 |
| 7.40 | −2.62 | −2.41 |
| 7.50 | −2.14 | −1.83 |
| 7.60 | −0.93 | −1.11 |
| 7.70 | −0.88 | −0.84 |
| 7.80 | −1.30 | −0.53 |
| 7.90 | −1.67 | 0.46 |
| 8.00 | −1.74 | 1.62 |

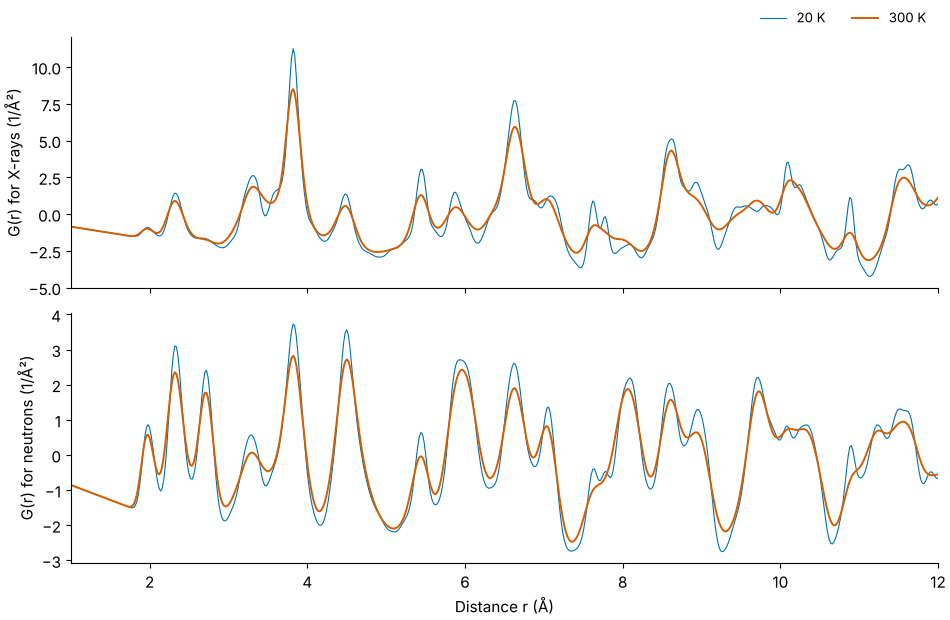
The reduced pair distribution function of S33 at 20 and 300 K, weighted for X-rays and for neutrons. The peaks' widths come from harmonic vibration alone, with no instrument's blur.

#### Kinetic energies and isotopes

An atom's kinetic energy K is half of its share of every mode's energy, and its mean force constant is its mass times its mean square angular frequency. K exceeds the classical 3kT/2 by an amount that, when hot, goes as the force constant over the mass, so among one element's sites the stiffest draws the heavy isotopes most. Modes too soft to count elsewhere are given their classical energy here. For a nominal isotope one unit heavier than the element's mean mass m, whether or not it has one, ln β = (K/kT − 3/2)/(m + 1), to first order in the mass. For the first site below at 300 K that is (50.478/25.852 − 1.5)/(16.00 + 1) = 26.62×10⁻³. Between two phases at equilibrium the difference of their 1000 ln β is the vibrational part of the fractionation, per thousand. In the heaviest elements the nucleus's size matters more.

| Element | Atoms | Nearest neighbour (Å) | K at 20 K (meV) | K at 300 K | K at 600 K | Force constant (N/m) | 1000 ln β at 300 K | At 600 K |
| --- | --- | --- | --- | --- | --- | --- | --- | --- |
| O | 1 | 1.957 | 35.819 | 50.478 | 83.797 | 162 | 26.62 | 7.10 |
| O | 1 | 2.020 | 37.399 | 51.001 | 84.044 | 168 | 27.81 | 7.38 |
| O | 1 | 1.919 | 33.857 | 50.000 | 83.572 | 157 | 25.54 | 6.84 |
| O | 1 | 1.958 | 38.594 | 51.965 | 84.609 | 183 | 30.01 | 8.02 |
| O | 1 | 1.940 | 34.144 | 49.763 | 83.414 | 152 | 25.00 | 6.67 |
| O | 1 | 1.915 | 30.869 | 48.964 | 83.030 | 143 | 23.18 | 6.23 |
| O | 1 | 1.969 | 31.219 | 47.855 | 82.328 | 123 | 20.65 | 5.43 |
| O | 1 | 1.968 | 33.960 | 49.611 | 83.330 | 150 | 24.65 | 6.57 |
| O | 1 | 2.294 | 36.445 | 50.385 | 83.703 | 159 | 26.41 | 6.99 |
| O | 1 | 2.314 | 33.345 | 48.678 | 82.769 | 135 | 22.53 | 5.93 |
| O | 1 | 2.303 | 36.587 | 50.493 | 83.763 | 161 | 26.66 | 7.06 |
| O | 1 | 2.245 | 34.681 | 49.596 | 83.282 | 148 | 24.62 | 6.51 |
| O | 1 | 2.330 | 35.554 | 49.919 | 83.445 | 152 | 25.35 | 6.70 |
| O | 1 | 2.283 | 35.208 | 49.758 | 83.359 | 150 | 24.98 | 6.60 |
| O | 1 | 2.248 | 32.290 | 48.337 | 82.600 | 131 | 21.75 | 5.74 |
| O | 1 | 2.291 | 36.051 | 50.224 | 83.618 | 157 | 26.05 | 6.90 |
| O | 1 | 2.054 | 34.948 | 49.696 | 83.331 | 150 | 24.84 | 6.57 |
| O | 1 | 1.971 | 27.758 | 46.897 | 81.873 | 112 | 18.47 | 4.91 |
| O | 1 | 1.983 | 36.203 | 50.859 | 84.017 | 168 | 27.49 | 7.35 |
| O | 1 | 1.951 | 33.277 | 49.490 | 83.284 | 149 | 24.37 | 6.52 |
| O | 1 | 2.038 | 33.176 | 48.667 | 82.765 | 135 | 22.50 | 5.93 |
| O | 1 | 2.005 | 34.766 | 49.482 | 83.203 | 146 | 24.36 | 6.42 |
| O | 1 | 1.955 | 34.110 | 49.507 | 83.254 | 148 | 24.41 | 6.48 |
| O | 1 | 2.000 | 36.411 | 50.482 | 83.765 | 161 | 26.63 | 7.06 |
| O | 1 | 1.943 | 31.425 | 47.838 | 82.311 | 123 | 20.62 | 5.41 |
| O | 1 | 1.988 | 37.646 | 51.536 | 84.378 | 177 | 29.03 | 7.76 |
| O | 1 | 2.285 | 36.609 | 50.536 | 83.791 | 162 | 26.76 | 7.09 |
| O | 1 | 2.254 | 36.451 | 50.372 | 83.692 | 159 | 26.38 | 6.98 |
| O | 1 | 2.300 | 36.598 | 50.515 | 83.774 | 161 | 26.71 | 7.07 |
| O | 1 | 2.297 | 34.669 | 49.545 | 83.249 | 147 | 24.50 | 6.48 |
| O | 1 | 2.304 | 36.084 | 50.219 | 83.611 | 157 | 26.04 | 6.89 |
| O | 1 | 2.286 | 34.836 | 49.579 | 83.263 | 148 | 24.58 | 6.49 |
| O | 1 | 2.280 | 37.228 | 50.898 | 83.992 | 167 | 27.58 | 7.32 |
| O | 1 | 2.226 | 37.274 | 50.882 | 83.976 | 166 | 27.54 | 7.30 |
| O | 1 | 1.970 | 35.617 | 50.319 | 83.703 | 160 | 26.26 | 6.99 |
| O | 1 | 1.971 | 27.372 | 46.120 | 81.403 | 99 | 16.71 | 4.38 |
| Zn | 1 | 1.968 | 17.591 | 42.083 | 79.266 | 179 | 1.93 | 0.50 |
| Zn | 1 | 1.915 | 18.431 | 42.476 | 79.478 | 202 | 2.15 | 0.56 |
| Zn | 1 | 1.969 | 16.126 | 41.541 | 78.974 | 148 | 1.61 | 0.41 |
| Zn | 1 | 1.971 | 17.358 | 41.751 | 79.079 | 159 | 1.73 | 0.44 |
| Zn | 1 | 1.951 | 17.762 | 42.165 | 79.310 | 184 | 1.97 | 0.51 |
| Zn | 1 | 1.919 | 16.882 | 41.937 | 79.188 | 171 | 1.84 | 0.48 |
| Zn | 1 | 1.940 | 17.876 | 42.352 | 79.411 | 195 | 2.08 | 0.54 |
| Zn | 1 | 1.971 | 17.615 | 41.887 | 79.151 | 167 | 1.81 | 0.46 |
| Ce | 1 | 2.294 | 15.243 | 41.158 | 78.773 | 273 | 0.65 | 0.17 |
| Ce | 1 | 2.249 | 14.620 | 41.028 | 78.708 | 258 | 0.62 | 0.16 |
| Ce | 1 | 2.207 | 15.537 | 41.289 | 78.841 | 288 | 0.69 | 0.18 |
| Ce | 1 | 2.306 | 14.998 | 41.127 | 78.757 | 269 | 0.64 | 0.16 |
| Ce | 1 | 2.304 | 15.260 | 41.206 | 78.799 | 278 | 0.67 | 0.17 |
| Ce | 1 | 2.226 | 15.540 | 41.310 | 78.853 | 291 | 0.69 | 0.18 |
| Ce | 1 | 2.291 | 15.551 | 41.239 | 78.815 | 282 | 0.67 | 0.17 |
| Ce | 1 | 2.245 | 15.120 | 41.150 | 78.770 | 272 | 0.65 | 0.17 |
| Ce | 1 | 2.207 | 15.099 | 41.194 | 78.793 | 277 | 0.66 | 0.17 |
| Ce | 1 | 2.254 | 14.901 | 41.145 | 78.768 | 272 | 0.65 | 0.17 |
| Ce | 1 | 2.316 | 14.985 | 41.123 | 78.755 | 269 | 0.64 | 0.16 |
| Ce | 1 | 2.263 | 14.731 | 41.038 | 78.712 | 259 | 0.62 | 0.16 |
| Tl | 1 | 2.417 | 6.016 | 39.142 | 77.739 | 60 | 0.07 | 0.02 |
| Tl | 1 | 2.497 | 4.886 | 39.031 | 77.683 | 41 | 0.05 | 0.01 |
| Tl | 1 | 2.320 | 5.467 | 39.127 | 77.733 | 58 | 0.07 | 0.02 |
| Tl | 1 | 2.532 | 5.798 | 39.107 | 77.722 | 54 | 0.06 | 0.02 |
| Tl | 1 | 2.310 | 7.022 | 39.310 | 77.825 | 87 | 0.10 | 0.03 |
| Tl | 1 | 2.365 | 5.450 | 39.118 | 77.728 | 56 | 0.06 | 0.02 |
| Tl | 1 | 2.404 | 5.647 | 39.143 | 77.740 | 60 | 0.07 | 0.02 |
| Tl | 1 | 2.368 | 5.732 | 39.141 | 77.739 | 60 | 0.07 | 0.02 |

### Limits

As a test, six supercells were drawn from the harmonic phonons' own distribution of displacements, with zero-point motion. This is the rms force that the harmonic constants miss in them, as a share of the whole, at the first of 100, 300 and 600 K where it passes 40%. The test's supercell is smaller than the phonons', and has harmonic constants of its own. A large share need not shift an element's mean frequency much.

| T (K) | All atoms of S33 | O | Zn | Ce | Tl |
| --- | --- | --- | --- | --- | --- |
| 300 | 37% | 34% | 39% | 28% | 70% |
| 600 | 72% | 69% | 52% | 42% | 95% |

The motion is harmonic, so the peaks are symmetric. These values have no error bar of their own. In S33 72% of the rms force at 600 K isn't harmonic, so its values at that temperature and above are rough. For Tl in S33 70% of the rms force isn't harmonic at 300 K, so that element's motion is rough from there. No separate long-range electric term is added to the phonons, so the splitting of longitudinal from transverse optical modes is missing at Γ and rough near it. The Tl–O shell has no clear end, as the next distance after 2.903 Å is 3.013 Å.

## Optical properties of Ce3Tl2Zn2O9 in polymorph S33

It is one ordered structure, in space group P1.

#### Set-up

The cell has 64 atoms, and these vectors in Å, which fix the axes x, y and z and all fractional coordinates: a₁ = (7.6756, 0.0000, 0.0000); a₂ = (-0.0005, 7.8106, 0.0000); a₃ = (-1.8345, -1.6145, 15.8356). The ground state is that of r²SCAN+rVV10 in VASP, at 600 eV on a 2×2×1 mesh, with 576 valence electrons.

```
       N       E                     dE             d eps       ncg     rms          rms(c)
DAV:   1    -0.122953558889E+04   -0.12295E+04   -0.15072E+01  4728   0.276E+01    0.202E+01
DAV:   2    -0.122766323469E+04    0.18724E+01   -0.55891E+00  4312   0.170E+01    0.224E+01
DAV:   3    -0.122778890461E+04   -0.12567E+00   -0.20349E+00  5040   0.396E+00    0.191E+01
DAV:   4    -0.122765708488E+04    0.13182E+00   -0.94510E-01  5336   0.691E+00    0.109E+01
DAV:   5    -0.122780558968E+04   -0.14850E+00   -0.14314E+00  5312   0.728E+00    0.580E+00
DAV:   6    -0.122767362933E+04    0.13196E+00   -0.40364E-01  4512   0.487E+00    0.321E+00
DAV:   7    -0.122762311971E+04    0.50510E-01   -0.27014E-01  5112   0.248E+00    0.343E+00
DAV:   8    -0.122761069740E+04    0.12422E-01   -0.57748E-02  4552   0.168E+00    0.198E+00
DAV:   9    -0.122759951529E+04    0.11182E-01   -0.55361E-02  5400   0.121E+00    0.178E+00
DAV:  10    -0.122759621239E+04    0.33029E-02   -0.25148E-02  5536   0.658E-01    0.186E+00
DAV:  11    -0.122759523546E+04    0.97693E-03   -0.12317E-02  5792   0.425E-01    0.680E-01
DAV:  12    -0.122759574295E+04   -0.50749E-03   -0.22681E-03  4960   0.250E-01    0.596E-01
DAV:  13    -0.122759565966E+04    0.83290E-04   -0.83387E-04  5272   0.153E-01    0.621E-01
DAV:  14    -0.122759470506E+04    0.95460E-03   -0.18392E-03  5280   0.335E-01    0.382E-01
DAV:  15    -0.122759442365E+04    0.28142E-03   -0.19203E-03  5192   0.155E-01    0.382E-01
DAV:  16    -0.122759432219E+04    0.10146E-03   -0.44664E-04  3944   0.130E-01    0.380E-01
DAV:  17    -0.122759409651E+04    0.22568E-03   -0.65657E-04  4056   0.935E-02    0.264E-01
DAV:  18    -0.122759404785E+04    0.48657E-04   -0.95276E-04  4960   0.122E-01    0.870E-02
DAV:  19    -0.122759404849E+04   -0.64405E-06   -0.10298E-04  3232   0.592E-02
   1 F= -.12275940E+04 E0= -.12275940E+04  d E =-.179797E-31
```

Its density was then held while many empty bands were found on other meshes. ε₂ is the sum of the squared dipoles of all the vertical transitions at each energy, broadened by Gaussians of 0.1 eV, since tetrahedra need too much memory in so large a cell. This treats electrons and holes as independent, so it has no excitons, no local fields and no transitions that need a phonon. These are the optical run's main settings.

```
ENCUT = 600
NBANDS = 555
ISMEAR = 0
SIGMA = 0.1
METAGGA = R2SCAN
LUSE_VDW = True
BPARAM = 11.95
CPARAM = 0.0093
ICHARG = 11
LOPTICS = True
OMEGAMAX = 120
NEDOS = 12001
CSHIFT = 1e-06
```

#### Convergence

On the 2×2×1 mesh VASP's real part begins with the static tensor:

```
  frequency dependent      REAL DIELECTRIC FUNCTION (independent particle, no local field effects) density-density
     E(ev)        X           Y           Z
    0.000000    7.133530    7.244819    6.708053
```

On the 3×3×2 mesh VASP's real part begins with the static tensor:

```
  frequency dependent      REAL DIELECTRIC FUNCTION (independent particle, no local field effects) density-density
     E(ev)        X           Y           Z
    0.000000    7.051612    7.004248    6.653313
```

| Mesh | Distinct points | Bands | Complete to (eV) | Least direct gap (eV) | ε₁(0) along x | Along y | Along z | Mean |
| --- | --- | --- | --- | --- | --- | --- | --- | --- |
| 2×2×1 | 4 | 560 | 17.74 | 0.628 | 7.131 | 7.242 | 6.705 | 7.026 |
| 3×3×2 | 10 | 560 | 17.85 | 0.628 | 7.049 | 7.001 | 6.651 | 6.900 |

A run is complete up to its top band's lowest level, measured from the valence top. VASP rounds the number of bands up to suit its processors, so two meshes can have unlike numbers. The finer mesh is the one used from here on. As a check, the static limit was also summed directly from the dipoles at the mesh's points, as ε = 1 + (8π e²/V) Σ w r²/ΔE, where r² is the squared dipole as a mean over x, y and z, with e² = 14.400 eV Å, V = 949.36 Å³ and w each point's weight with its spins. That gives 6.900, against 6.903 from VASP. Up to 15 eV, where both runs are complete, this sum is 6.660 on the coarser mesh and 6.535 on the finer. The table shows how this sum and the oscillator strengths build up with the transitions' energy.

| Up to (eV) | ε₁(0) so far | Electrons' worth of strength |
| --- | --- | --- |
| 1 | 1.014 | 0.01 |
| 2 | 1.390 | 0.72 |
| 3 | 2.563 | 6.19 |
| 4 | 3.630 | 14.97 |
| 5 | 4.344 | 24.82 |
| 6 | 4.831 | 34.83 |
| 7 | 5.103 | 42.70 |
| 8 | 5.377 | 53.31 |
| 10 | 5.882 | 81.62 |
| 12 | 6.284 | 114.50 |
| 14 | 6.484 | 137.32 |
| 16 | 6.577 | 151.55 |
| 18 | 6.647 | 165.33 |
| 20 | 6.708 | 180.49 |
| 22 | 6.760 | 196.54 |
| 24 | 6.811 | 214.75 |
| 26 | 6.853 | 233.20 |
| 28 | 6.882 | 247.62 |
| 30 | 6.893 | 253.51 |
| all | 6.900 | 258.95 |

A complete set of bands would give about the cell's 576 electrons, so 317 are missing, all in transitions above 17.85 eV. One electron's strength at the energy ΔE adds (4π e² ħ²/mV)/ΔE² = 1.45 eV²/ΔE² to the static permittivity. So the permittivity here is too low, by at most 317 × 1.45/17.85² = 1.45, and by less as far as those transitions lie higher.

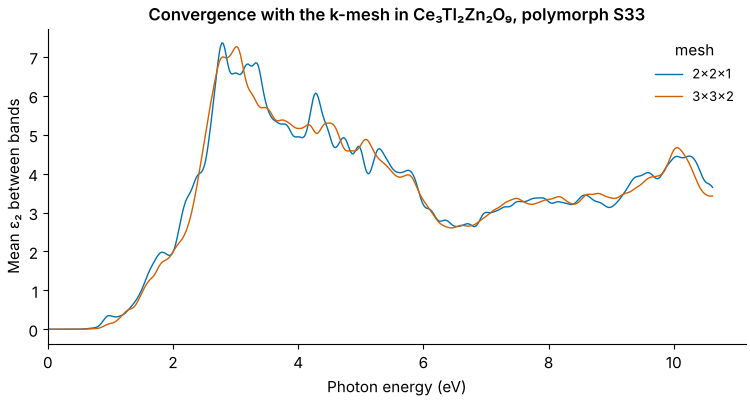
The mean ε₂ of transitions between bands on each k-mesh, as calculated, with no shift and no further smoothing.

#### The gap

The band edges were sought on the finer mesh and in a further run at the held density, at Γ and at the band edges' own points. These are VASP's levels in eV round the gap, where the edges and the least direct gap lie.

```
 k-point     1 :       0.0000    0.0000    0.0000
  band No.  band energies     occupation
    287       4.3931      2.00000
    288       4.9858      2.00000
    289       5.6139      0.00000
    290       5.6298      0.00000
```

So r²SCAN+rVV10 has the valence top at Γ and the conduction bottom at Γ, and its gap is 5.6139 − 4.9858 = 0.628 eV. The least direct gap is 0.628 eV, at Γ.

A semilocal functional tends to make gaps too narrow, so the levels were calculated again in the hybrid HSE06. A gap needs fewer k-points than a spectrum does. It was run at 500 eV on a 2×2×1 mesh, with the band edges' own points added at no weight where the mesh lacks them. r²SCAN was run first with the same settings and no rVV10, to give the starting orbitals and a gap to compare with.

```
 k-point     1 :       0.0000    0.0000    0.0000
  band No.  band energies     occupation
    287       4.4141      2.00000
    288       5.0123      2.00000
    289       5.6369      0.00000
    290       5.6528      0.00000
```

Its gap is 5.6369 − 5.0123 = 0.625 eV, and its least direct gap among these few points 0.625 eV. The hybrid then took these settings and cycles.

```
ENCUT = 500
NBANDS = 384
GGA = PE
LHFCALC = True
HFSCREEN = 0.20787
PRECFOCK = Fast
```

```
       N       E                     dE             d eps       ncg     rms          rms(c)
DAV:   1    -0.526331231899E+03   -0.52633E+03   -0.97671E+00  5320   0.407E+01    0.316E+01
DAV:   2    -0.524783887206E+03    0.15473E+01   -0.49378E+00  4696   0.861E+00    0.362E+01
DAV:   3    -0.524739483847E+03    0.44403E-01   -0.17454E+00  4784   0.542E+00    0.463E+01
DAV:   4    -0.524794795600E+03   -0.55312E-01   -0.48026E-01  5232   0.253E+00    0.499E+01
DAV:   5    -0.524735127780E+03    0.59668E-01   -0.23064E-01  4680   0.179E+00    0.385E+01
DAV:   6    -0.524752795087E+03   -0.17667E-01   -0.13394E-01  5040   0.927E-01    0.261E+01
DAV:   7    -0.524750160347E+03    0.26347E-02   -0.11307E-02  2864   0.530E-01    0.195E+01
DAV:   8    -0.524750286448E+03   -0.12610E-03   -0.37733E-03  2792   0.276E-01
   1 F= -.52475029E+03 E0= -.52475029E+03  d E =-.571182-103
```

These are its levels at every point that was run.

```
 k-point     1 :       0.0000    0.0000    0.0000
  band No.  band energies     occupation
    287       4.1430      2.00000
    288       4.3230      2.00000
    289       6.2071      0.00000
    290       6.2910      0.00000
 k-point     2 :       0.5000    0.0000    0.0000
  band No.  band energies     occupation
    287       3.7294      2.00000
    288       4.3952      2.00000
    289       6.3313      0.00000
    290       6.3430      0.00000
 k-point     3 :       0.0000    0.5000    0.0000
  band No.  band energies     occupation
    287       4.0641      2.00000
    288       4.6340      2.00000
    289       6.3322      0.00000
    290       6.3472      0.00000
 k-point     4 :       0.5000    0.5000    0.0000
  band No.  band energies     occupation
    287       3.8401      2.00000
    288       3.9377      2.00000
    289       6.3580      0.00000
    290       6.3704      0.00000
```

The valence top lies at (0, 0.5, 0) and the conduction bottom at Γ, so the gap is 6.2071 − 4.6340 = 1.573 eV. Among these points the least direct gap is 1.698 eV, at (0, 0.5, 0). At the same settings the hybrid thus changes the gap by +0.948 eV. Those settings, with no rVV10, a lower cutoff and fewer points, take the gap from r²SCAN+rVV10's 0.628 to 0.625 eV, which no error bar here covers. Against the gap of the spectrum's own bands, HSE06's lies 1.5731 − 0.6281 = 0.9450 eV higher. Moving all their empty levels up by that puts their least direct gap at 0.628 + 0.945 = 1.57 eV.

For an error bar both were run again on a 1×1×1 mesh. First r²SCAN, then HSE06:

```
 k-point     1 :       0.0000    0.0000    0.0000
  band No.  band energies     occupation
    287       4.4536      2.00000
    288       4.9959      2.00000
    289       5.6454      0.00000
    290       5.6604      0.00000
```

```
 k-point     1 :       0.0000    0.0000    0.0000
  band No.  band energies     occupation
    287       4.1296      2.00000
    288       4.2960      2.00000
    289       6.2852      0.00000
    290       6.3284      0.00000
```

Here the gaps are 5.6454 − 4.9959 = 0.650 eV and 6.2852 − 4.2960 = 1.989 eV, so the hybrid's change is +1.340 eV. HSE06's gaps on the two meshes differ by |1.5731 − 1.9892| = 0.4161 eV.

Heavy atoms' orbitals make up part of the band edges, so r²SCAN was also run with spinors and spin–orbit coupling, self-consistently on a 2×2×1 mesh with the band edges' own points added. These are the edges without the coupling, and then with it, where each level holds one electron.

```
 k-point     1 :       0.0000    0.0000    0.0000
  band No.  band energies     occupation
    287       4.4143      2.00000
    288       5.0011      2.00000
    289       5.6346      0.00000
    290       5.6507      0.00000
```

```
 k-point     1 :       0.0000    0.0000    0.0000
  band No.  band energies     occupation
    573       4.3948      1.00000
    574       4.3948      1.00000
    575       4.9955      1.00000
    576       4.9955      1.00000
    577       5.5053      0.00000
    578       5.5053      0.00000
    579       5.5393      0.00000
    580       5.5393      0.00000
```

The gap goes from 5.6346 − 5.0011 = 0.633 eV to 5.5053 − 4.9955 = 0.510 eV, a change of -0.124 eV. Added to HSE06's gap, that gives 1.45 eV. The spectrum below leaves the coupling out.

#### Which transitions are allowed

A transition's oscillator strength along an axis is f = ΔE |r|² / (ħ²/2m), with r the dipole between its two states, read from VASP's file WAVEDER. It is added up over degenerate levels, for one spin. ħ²/2m is 3.810 eV Å². Here and below, physical constants are CODATA's. V1 is the highest filled band and C1 the lowest empty one. Here a transition counts as allowed if f reaches 0.05 along some axis, as forbidden if it stays under 0.001, and as weak in between. These are the lowest at the points of the further run, among those from at most the 11 highest filled bands to at most the 7 lowest empty ones, with r²SCAN+rVV10's own energies.

At Γ:

| ΔE (eV) | From | To | r² along x, y, z (Å²) | f along x | f along y | f along z | Kind |
| --- | --- | --- | --- | --- | --- | --- | --- |
| 0.628 | V1 (O p 72% and Zn d 28%) | C1 (Ce f 99%) | 0.0000, 0.0029, 0.0002 | 0.0000 | 0.0005 | 0.0000 | forbidden |
| 0.644 | V1 (O p 72% and Zn d 28%) | C2 (Ce f 99%) | 0.0015, 0.0000, 0.0000 | 0.0003 | 0.0000 | 0.0000 | forbidden |
| 0.647 | V1 (O p 72% and Zn d 28%) | C3 (Ce f 98%) | 0.0003, 0.0008, 0.0090 | 0.0000 | 0.0001 | 0.0015 | weak |
| 0.706 | V1 (O p 72% and Zn d 28%) | C4 (Ce f 97%) | 0.0000, 0.0020, 0.0004 | 0.0000 | 0.0004 | 0.0001 | forbidden |
| 0.717 | V1 (O p 72% and Zn d 28%) | C5 (Ce f 97%) | 0.0011, 0.0008, 0.0008 | 0.0002 | 0.0001 | 0.0001 | forbidden |
| 0.741 | V1 (O p 72% and Zn d 28%) | C6 (Ce f 99%) | 0.0014, 0.0157, 0.0000 | 0.0003 | 0.0030 | 0.0000 | weak |
| 0.744 | V1 (O p 72% and Zn d 28%) | C7 (Ce f 100%) | 0.0045, 0.0039, 0.0000 | 0.0009 | 0.0008 | 0.0000 | forbidden |
| 1.221 | V2 (O p 56% and Tl s 27%) | C1 (Ce f 99%) | 0.0004, 0.0001, 0.0001 | 0.0001 | 0.0000 | 0.0000 | forbidden |
| 1.237 | V2 (O p 56% and Tl s 27%) | C2 (Ce f 99%) | 0.0004, 0.0002, 0.0001 | 0.0001 | 0.0001 | 0.0000 | forbidden |
| 1.240 | V2 (O p 56% and Tl s 27%) | C3 (Ce f 98%) | 0.0015, 0.0233, 0.0029 | 0.0005 | 0.0076 | 0.0009 | weak |
| 1.299 | V2 (O p 56% and Tl s 27%) | C4 (Ce f 97%) | 0.0041, 0.0328, 0.0560 | 0.0014 | 0.0112 | 0.0191 | weak |
| 1.310 | V2 (O p 56% and Tl s 27%) | C5 (Ce f 97%) | 0.0002, 0.0697, 0.0388 | 0.0001 | 0.0240 | 0.0134 | weak |

The lowest transition, at Γ, goes from O p 72% and Zn d 28% to Ce f 99%. It is forbidden. None of the transitions listed is allowed.

#### The spectrum

These are rows of VASP's imaginary part, every 0.1 eV and then every 0.5, on the 3×3×2 mesh, from just under the gap, before any shift.

```
  frequency dependent IMAGINARY DIELECTRIC FUNCTION (independent particle, no local field effects) density-density
     E(ev)      X         Y         Z
    0.400000    0.000004    0.000014    0.000018
    0.500000    0.000175    0.000509    0.000845
    0.600000    0.001940    0.005362    0.005970
    0.700000    0.008054    0.021531    0.007160
    0.800000    0.026621    0.042515    0.004142
    0.900000    0.101597    0.134992    0.020759
    1.000000    0.155356    0.171405    0.117797
    1.100000    0.174217    0.208651    0.267728
    1.200000    0.312758    0.411025    0.405870
    1.300000    0.443095    0.658278    0.433154
    1.400000    0.518496    0.819795    0.529664
    1.500000    0.693622    1.215097    0.845354
    1.600000    0.794357    1.686042    1.164657
    1.700000    0.949994    1.882461    1.351944
    1.800000    1.531015    1.940604    1.542818
    1.900000    1.851860    1.827687    1.700525
    2.000000    1.982898    2.037310    1.975270
    2.100000    2.303506    2.122830    2.254475
    2.200000    2.426322    2.425640    2.597997
    2.300000    2.865324    2.981571    3.228818
    2.400000    3.862727    3.648791    4.050299
    2.500000    5.054376    4.775260    4.659964
    2.600000    6.077932    6.299474    4.961382
    2.700000    7.692980    6.891481    5.222740
    2.800000    8.292892    7.350398    5.454705
    2.900000    7.791521    8.003191    5.391994
    3.000000    8.511956    8.100509    5.174068
    3.100000    8.142676    7.326380    5.024128
    3.200000    6.810086    6.759588    5.097472
    3.300000    6.060492    6.711701    5.024576
    3.400000    6.289148    6.003265    4.835684
    3.500000    6.581152    5.647406    4.854307
    3.600000    6.089172    5.285266    4.934428
    3.700000    5.866011    5.221468    5.029165
    3.800000    5.769570    5.083757    5.213445
    3.900000    5.788819    4.885376    5.080445
    4.000000    6.229906    4.701002    4.554161
    4.100000    5.894088    4.981033    4.706956
    4.200000    5.478102    5.152412    5.068189
    4.300000    5.195823    4.811444    5.097094
    4.400000    5.394284    5.308546    5.045363
    4.500000    5.344904    5.347126    5.180515
    4.600000    5.190988    5.162595    5.092165
    4.700000    4.623700    4.702481    4.909891
    4.800000    4.249032    4.759412    4.778385
    4.900000    4.009114    4.722663    5.009485
    5.000000    3.978048    4.599621    5.555198
    5.100000    4.108070    4.682634    5.838643
    5.200000    4.211167    4.195994    5.416700
    5.300000    4.203625    3.955832    4.922533
    5.400000    4.047356    3.899025    4.743152
    5.500000    3.831301    3.710193    4.571515
    5.600000    3.664990    3.548268    4.520621
    5.700000    3.712252    3.486187    4.653401
    5.800000    3.683080    3.485353    4.635419
    5.900000    3.403022    3.252700    4.232889
    6.000000    3.118663    2.977917    3.848591
    6.100000    2.977867    2.708342    3.589862
    6.200000    2.766267    2.458409    3.299579
    6.300000    2.635886    2.335121    3.065625
    6.400000    2.633191    2.339289    2.900624
    6.500000    2.657983    2.376180    2.806365
    6.600000    2.679850    2.442110    2.877336
    6.700000    2.607340    2.492400    2.869146
    6.800000    2.593891    2.526095    2.910348
    6.900000    2.675129    2.664975    3.009294
    7.000000    2.792656    2.841241    3.063996
    7.100000    2.983785    3.066908    3.052846
    7.200000    3.249968    3.148902    3.002257
    7.300000    3.533824    3.147884    3.050769
    7.400000    3.671343    3.270547    3.019135
    7.500000    3.732092    3.396557    2.942922
    7.600000    3.709059    3.339328    2.802911
    7.700000    3.580874    3.300709    2.766507
    7.800000    3.562319    3.270450    2.859566
    7.900000    3.513654    3.344983    3.025859
    8.000000    3.440083    3.520101    3.056283
    8.100000    3.484792    3.543258    3.132209
    8.200000    3.539784    3.446083    3.196021
    8.300000    3.417777    3.265278    3.148495
    8.400000    3.285075    3.153055    3.211899
    8.500000    3.287357    3.223536    3.381592
    8.600000    3.444117    3.419627    3.475861
    8.700000    3.528299    3.448859    3.453227
    8.800000    3.606841    3.509256    3.372952
    8.900000    3.480160    3.525357    3.257963
    9.000000    3.429973    3.427816    3.252566
    9.100000    3.443422    3.342241    3.368949
    9.200000    3.460081    3.461440    3.512828
    9.300000    3.529814    3.642406    3.410539
    9.400000    3.715387    3.805849    3.399299
    9.500000    3.885618    3.857451    3.521153
    9.600000    3.918980    3.930260    3.799527
    9.700000    3.871611    3.964682    3.946741
    9.800000    3.862332    3.944258    4.124982
    9.900000    4.071883    4.297349    4.313927
   10.000000    4.461247    4.866544    4.484448
   10.100000    4.525098    4.888031    4.479364
   10.200000    4.430270    4.573211    4.222202
   10.300000    4.107538    4.220993    3.875975
   10.400000    3.642589    3.885988    3.537478
   10.500000    3.370956    3.673491    3.382716
   10.600000    3.310734    3.611366    3.339249
   11.000000    3.190847    3.278255    3.510075
   11.500000    2.971531    2.997195    3.226625
   12.000000    2.912218    2.650380    2.885841
   12.500000    2.477791    2.374142    2.474432
   13.000000    1.895356    1.782332    2.091734
   13.500000    1.711482    1.593770    1.572064
   14.000000    1.418160    1.369154    1.289061
   14.500000    1.200252    1.199707    1.040394
   15.000000    1.100194    1.094115    0.989395
   15.500000    1.047981    1.019526    0.984608
   16.000000    0.965662    1.052359    0.957127
   16.500000    0.980486    1.016167    0.944222
   17.000000    0.895915    0.916169    0.857644
   17.500000    0.890875    0.927068    0.877220
```

Every transition under 30 eV was moved up by the 0.945 eV that brings the gap to HSE06's, with its dipole kept, and ε₁ was found again. That takes the mean static permittivity from 6.90 to 5.83, with principal values from 5.64 to 6.03.

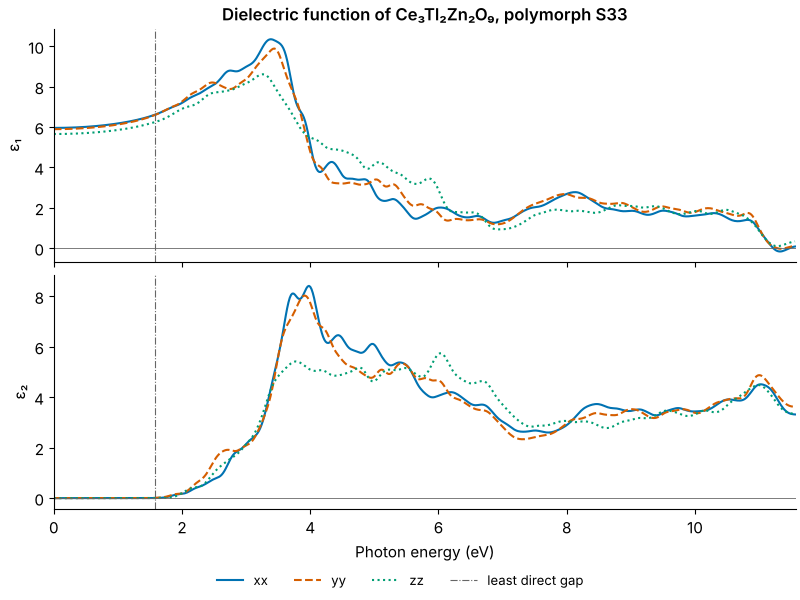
The real (top) and imaginary (bottom) diagonal parts of the dielectric tensor from independent transitions in r²SCAN+rVV10, moved up by 0.95 eV to HSE06's gap, smoothed by 0.05 eV.

The table gives the tensor that results, in the axes above, each value as a mean over 0.02 eV. The complex index is n + ik = √ε, the absorption coefficient is α = 4πk/λ, and the reflectance face on is |(√ε − 1)/(√ε + 1)|². In the table n, k and α are those of the mean of the tensor's diagonal, and R is the mean over its three principal polarisations.

| Energy (eV) | ε₁ xx | ε₁ yy | ε₁ zz | ε₁ xy | ε₁ xz | ε₁ yz | ε₂ xx | ε₂ yy | ε₂ zz | ε₂ xy | ε₂ xz | ε₂ yz | n | k | α (1/µm) | R (%) |
| --- | --- | --- | --- | --- | --- | --- | --- | --- | --- | --- | --- | --- | --- | --- | --- | --- |
| 0.0 | 5.95 | 5.89 | 5.65 | -0.10 | -0.05 | -0.02 | 0.00 | 0.00 | 0.00 | 0.00 | 0.00 | 0.00 | 2.415 | 0.000 | 0.00 | 17.2 |
| 0.5 | 6.01 | 5.95 | 5.70 | -0.10 | -0.05 | -0.02 | 0.00 | 0.00 | 0.00 | 0.00 | 0.00 | 0.00 | 2.426 | 0.000 | 0.00 | 17.3 |
| 0.6 | 6.03 | 5.97 | 5.72 | -0.10 | -0.06 | -0.02 | 0.00 | 0.00 | 0.00 | 0.00 | 0.00 | 0.00 | 2.430 | 0.000 | 0.00 | 17.4 |
| 0.7 | 6.06 | 6.00 | 5.75 | -0.10 | -0.06 | -0.02 | 0.00 | 0.00 | 0.00 | 0.00 | 0.00 | 0.00 | 2.436 | 0.000 | 0.00 | 17.5 |
| 0.8 | 6.09 | 6.04 | 5.78 | -0.10 | -0.06 | -0.02 | 0.00 | 0.00 | 0.00 | 0.00 | 0.00 | 0.00 | 2.443 | 0.000 | 0.00 | 17.6 |
| 0.9 | 6.13 | 6.08 | 5.81 | -0.10 | -0.06 | -0.02 | 0.00 | 0.00 | 0.00 | 0.00 | 0.00 | 0.00 | 2.451 | 0.000 | 0.00 | 17.7 |
| 1.0 | 6.18 | 6.12 | 5.85 | -0.11 | -0.06 | -0.02 | 0.00 | 0.00 | 0.00 | 0.00 | 0.00 | 0.00 | 2.460 | 0.000 | 0.00 | 17.8 |
| 1.1 | 6.23 | 6.18 | 5.90 | -0.11 | -0.06 | -0.02 | 0.00 | 0.00 | 0.00 | 0.00 | 0.00 | 0.00 | 2.470 | 0.000 | 0.00 | 17.9 |
| 1.2 | 6.29 | 6.24 | 5.95 | -0.11 | -0.06 | -0.02 | 0.00 | 0.00 | 0.00 | 0.00 | 0.00 | 0.00 | 2.482 | 0.000 | 0.00 | 18.1 |
| 1.3 | 6.35 | 6.31 | 6.02 | -0.11 | -0.06 | -0.02 | 0.00 | 0.00 | 0.00 | 0.00 | 0.00 | 0.00 | 2.496 | 0.000 | 0.00 | 18.3 |
| 1.4 | 6.43 | 6.40 | 6.09 | -0.12 | -0.06 | -0.02 | 0.00 | 0.00 | 0.00 | 0.00 | 0.00 | 0.00 | 2.511 | 0.000 | 0.00 | 18.5 |
| 1.5 | 6.52 | 6.50 | 6.17 | -0.12 | -0.07 | -0.02 | 0.00 | 0.00 | 0.00 | 0.00 | 0.00 | 0.00 | 2.530 | 0.000 | 0.00 | 18.8 |
| 1.6 | 6.63 | 6.62 | 6.26 | -0.13 | -0.07 | -0.02 | 0.00 | 0.01 | 0.01 | 0.00 | 0.00 | 0.00 | 2.551 | 0.002 | 0.03 | 19.1 |
| 1.7 | 6.76 | 6.76 | 6.38 | -0.14 | -0.07 | -0.01 | 0.01 | 0.03 | 0.00 | 0.00 | 0.00 | 0.00 | 2.576 | 0.003 | 0.06 | 19.4 |
| 1.8 | 6.93 | 6.94 | 6.53 | -0.15 | -0.07 | -0.02 | 0.06 | 0.08 | 0.01 | 0.00 | 0.00 | 0.00 | 2.608 | 0.010 | 0.17 | 19.9 |
| 1.9 | 7.05 | 7.06 | 6.73 | -0.16 | -0.07 | -0.02 | 0.15 | 0.18 | 0.06 | 0.00 | 0.00 | 0.00 | 2.636 | 0.024 | 0.47 | 20.2 |
| 2.0 | 7.18 | 7.25 | 6.91 | -0.18 | -0.08 | -0.02 | 0.16 | 0.17 | 0.20 | -0.01 | 0.03 | -0.01 | 2.667 | 0.033 | 0.67 | 20.7 |
| 2.1 | 7.41 | 7.54 | 7.02 | -0.20 | -0.13 | 0.00 | 0.24 | 0.31 | 0.36 | -0.04 | 0.04 | -0.01 | 2.707 | 0.055 | 1.18 | 21.2 |
| 2.2 | 7.56 | 7.74 | 7.09 | -0.20 | -0.16 | 0.01 | 0.40 | 0.57 | 0.43 | -0.05 | -0.01 | 0.02 | 2.733 | 0.085 | 1.90 | 21.6 |
| 2.3 | 7.70 | 7.88 | 7.31 | -0.22 | -0.16 | -0.02 | 0.47 | 0.72 | 0.45 | -0.06 | -0.05 | 0.01 | 2.764 | 0.099 | 2.31 | 22.0 |
| 2.4 | 7.93 | 8.16 | 7.60 | -0.27 | -0.16 | 0.02 | 0.62 | 1.02 | 0.69 | -0.12 | -0.08 | -0.01 | 2.814 | 0.138 | 3.36 | 22.7 |
| 2.5 | 8.08 | 8.23 | 7.72 | -0.23 | -0.15 | 0.05 | 0.77 | 1.50 | 1.03 | -0.22 | -0.14 | 0.07 | 2.837 | 0.194 | 4.91 | 23.1 |
| 2.6 | 8.37 | 8.04 | 7.73 | -0.14 | -0.09 | -0.05 | 0.84 | 1.81 | 1.27 | -0.23 | -0.18 | 0.08 | 2.846 | 0.230 | 6.05 | 23.3 |
| 2.7 | 8.81 | 7.91 | 7.79 | -0.13 | -0.01 | -0.03 | 1.24 | 1.94 | 1.47 | -0.25 | -0.19 | 0.04 | 2.871 | 0.270 | 7.40 | 23.7 |
| 2.8 | 8.77 | 7.87 | 7.86 | -0.03 | 0.08 | -0.05 | 1.78 | 1.85 | 1.63 | -0.24 | -0.12 | 0.08 | 2.874 | 0.305 | 8.66 | 23.9 |
| 2.9 | 8.77 | 8.18 | 8.03 | -0.02 | 0.08 | -0.07 | 1.89 | 1.91 | 1.83 | -0.22 | -0.03 | 0.07 | 2.904 | 0.324 | 9.51 | 24.3 |
| 3.0 | 9.00 | 8.34 | 8.16 | 0.08 | 0.03 | -0.08 | 2.15 | 2.10 | 2.14 | -0.19 | 0.03 | 0.08 | 2.938 | 0.362 | 11.01 | 24.9 |
| 3.1 | 9.14 | 8.74 | 8.33 | 0.05 | -0.03 | -0.16 | 2.39 | 2.23 | 2.41 | -0.06 | 0.06 | 0.08 | 2.982 | 0.393 | 12.35 | 25.5 |
| 3.2 | 9.61 | 9.16 | 8.58 | 0.01 | -0.09 | -0.19 | 2.60 | 2.73 | 2.91 | -0.09 | 0.03 | -0.02 | 3.053 | 0.450 | 14.58 | 26.6 |
| 3.3 | 10.22 | 9.49 | 8.64 | 0.07 | -0.07 | -0.14 | 3.36 | 3.34 | 3.66 | -0.03 | 0.00 | -0.08 | 3.124 | 0.552 | 18.48 | 27.8 |
| 3.4 | 10.40 | 9.89 | 8.26 | -0.06 | -0.13 | -0.05 | 4.55 | 4.15 | 4.45 | 0.11 | 0.04 | -0.07 | 3.161 | 0.694 | 23.90 | 28.9 |
| 3.5 | 10.19 | 9.84 | 7.69 | -0.25 | -0.16 | -0.13 | 5.57 | 5.70 | 4.85 | 0.01 | -0.10 | 0.07 | 3.156 | 0.851 | 30.19 | 29.8 |
| 3.6 | 9.93 | 8.77 | 7.23 | -0.30 | -0.04 | -0.33 | 6.97 | 6.71 | 5.11 | -0.21 | -0.07 | -0.11 | 3.108 | 1.007 | 36.76 | 30.4 |
| 3.7 | 8.31 | 7.94 | 6.76 | -0.01 | -0.13 | -0.12 | 8.31 | 7.12 | 5.37 | -0.43 | 0.02 | -0.38 | 3.000 | 1.155 | 43.32 | 30.6 |
| 3.8 | 6.87 | 7.25 | 6.15 | 0.17 | -0.22 | 0.15 | 7.84 | 7.65 | 5.44 | -0.17 | -0.11 | -0.26 | 2.870 | 1.216 | 46.82 | 30.1 |
| 3.9 | 6.66 | 6.04 | 5.69 | 0.28 | -0.13 | 0.22 | 8.05 | 8.11 | 5.27 | -0.04 | -0.22 | -0.07 | 2.788 | 1.282 | 50.66 | 30.1 |
| 4.0 | 5.11 | 4.67 | 5.46 | -0.08 | -0.03 | 0.12 | 8.61 | 7.83 | 5.08 | 0.36 | -0.23 | 0.17 | 2.634 | 1.362 | 55.22 | 30.0 |
| 4.1 | 3.72 | 4.10 | 5.38 | -0.36 | 0.10 | -0.14 | 7.44 | 6.91 | 5.03 | -0.02 | -0.18 | 0.18 | 2.472 | 1.307 | 54.31 | 28.4 |
| 4.2 | 3.82 | 3.94 | 5.11 | -0.30 | 0.10 | -0.25 | 6.27 | 6.81 | 5.10 | -0.28 | 0.02 | -0.03 | 2.420 | 1.252 | 53.30 | 27.2 |
| 4.3 | 4.31 | 3.25 | 4.89 | 0.07 | -0.11 | -0.13 | 6.09 | 6.33 | 4.89 | -0.30 | 0.03 | -0.13 | 2.373 | 1.216 | 53.01 | 26.4 |
| 4.4 | 4.19 | 3.23 | 4.90 | 0.03 | -0.04 | -0.14 | 6.49 | 5.76 | 4.84 | -0.06 | -0.12 | -0.10 | 2.359 | 1.208 | 53.87 | 26.1 |
| 4.5 | 3.54 | 3.17 | 4.84 | -0.13 | -0.03 | -0.12 | 6.40 | 5.46 | 4.89 | -0.02 | 0.08 | -0.19 | 2.306 | 1.211 | 55.23 | 25.8 |
| 4.6 | 3.44 | 3.26 | 4.71 | -0.17 | -0.28 | -0.07 | 5.89 | 5.21 | 4.99 | -0.21 | -0.02 | -0.19 | 2.278 | 1.177 | 54.89 | 25.1 |
| 4.7 | 3.41 | 3.18 | 4.59 | -0.03 | -0.24 | -0.09 | 5.86 | 5.18 | 5.09 | -0.22 | -0.24 | -0.21 | 2.266 | 1.187 | 56.53 | 25.0 |
| 4.8 | 3.39 | 3.13 | 4.16 | -0.03 | -0.06 | -0.04 | 5.71 | 4.95 | 5.24 | -0.16 | -0.32 | -0.32 | 2.230 | 1.188 | 57.81 | 24.7 |
| 4.9 | 3.44 | 3.16 | 3.84 | -0.08 | -0.01 | 0.16 | 5.97 | 4.80 | 4.76 | -0.20 | -0.18 | -0.29 | 2.205 | 1.175 | 58.34 | 24.3 |
| 5.0 | 2.71 | 3.44 | 4.20 | 0.01 | -0.09 | 0.14 | 6.19 | 4.75 | 4.57 | -0.25 | -0.20 | -0.14 | 2.198 | 1.176 | 59.57 | 24.5 |
| 5.1 | 2.35 | 3.28 | 4.28 | 0.04 | -0.10 | 0.10 | 5.64 | 5.21 | 4.92 | -0.17 | -0.35 | -0.16 | 2.181 | 1.205 | 62.28 | 24.9 |
| 5.2 | 2.31 | 2.96 | 4.00 | -0.08 | 0.14 | 0.13 | 5.29 | 4.87 | 5.11 | -0.13 | -0.45 | -0.16 | 2.127 | 1.197 | 63.10 | 24.3 |
| 5.3 | 2.50 | 3.27 | 3.76 | -0.11 | 0.38 | 0.17 | 5.27 | 5.05 | 5.07 | -0.39 | -0.22 | -0.19 | 2.146 | 1.195 | 64.20 | 24.4 |
| 5.4 | 2.20 | 2.83 | 3.69 | 0.23 | 0.17 | 0.28 | 5.41 | 5.39 | 5.09 | -0.41 | 0.06 | -0.14 | 2.116 | 1.252 | 68.51 | 25.2 |
| 5.5 | 1.86 | 2.38 | 3.40 | 0.31 | -0.01 | 0.32 | 5.32 | 5.30 | 5.19 | -0.18 | -0.15 | -0.02 | 2.049 | 1.286 | 71.67 | 25.4 |
| 5.6 | 1.43 | 2.03 | 3.19 | 0.23 | 0.20 | 0.28 | 4.92 | 4.93 | 5.00 | -0.02 | -0.22 | 0.11 | 1.954 | 1.266 | 71.85 | 24.7 |
| 5.7 | 1.49 | 2.21 | 3.17 | 0.09 | 0.26 | 0.14 | 4.37 | 4.64 | 4.81 | 0.00 | -0.06 | 0.19 | 1.928 | 1.194 | 69.01 | 23.2 |
| 5.8 | 1.64 | 2.07 | 3.43 | 0.02 | 0.15 | 0.07 | 4.13 | 4.82 | 4.82 | -0.10 | 0.03 | 0.11 | 1.943 | 1.181 | 69.40 | 23.0 |
| 5.9 | 1.88 | 1.93 | 3.46 | 0.08 | 0.10 | 0.11 | 3.96 | 4.62 | 5.33 | -0.18 | 0.00 | 0.12 | 1.956 | 1.185 | 70.83 | 23.0 |
| 6.0 | 2.02 | 1.76 | 2.93 | 0.20 | 0.03 | 0.02 | 4.06 | 4.73 | 5.79 | -0.13 | -0.01 | 0.23 | 1.947 | 1.248 | 75.88 | 23.9 |
| 6.1 | 2.00 | 1.33 | 2.11 | 0.15 | 0.07 | -0.16 | 4.15 | 4.41 | 5.67 | -0.03 | -0.15 | 0.10 | 1.856 | 1.278 | 78.99 | 24.1 |
| 6.2 | 1.84 | 1.40 | 1.78 | 0.12 | 0.22 | -0.08 | 4.22 | 4.01 | 5.11 | -0.03 | -0.06 | -0.01 | 1.792 | 1.241 | 77.96 | 23.2 |
| 6.3 | 1.63 | 1.47 | 1.79 | 0.07 | 0.08 | -0.09 | 4.12 | 3.93 | 4.81 | -0.07 | 0.06 | -0.03 | 1.762 | 1.216 | 77.62 | 22.6 |
| 6.4 | 1.52 | 1.38 | 1.76 | 0.18 | 0.06 | -0.03 | 3.93 | 3.80 | 4.65 | -0.10 | -0.09 | -0.11 | 1.726 | 1.195 | 77.53 | 22.1 |
| 6.5 | 1.52 | 1.38 | 1.77 | 0.18 | 0.16 | 0.04 | 3.72 | 3.62 | 4.52 | 0.05 | -0.05 | -0.11 | 1.704 | 1.161 | 76.46 | 21.3 |
| 6.6 | 1.62 | 1.43 | 1.76 | 0.06 | 0.15 | 0.10 | 3.67 | 3.50 | 4.59 | 0.05 | 0.01 | -0.08 | 1.707 | 1.147 | 76.72 | 20.9 |
| 6.7 | 1.50 | 1.42 | 1.48 | 0.04 | 0.11 | 0.11 | 3.74 | 3.50 | 4.67 | 0.00 | 0.04 | 0.00 | 1.688 | 1.176 | 79.85 | 21.5 |
| 6.8 | 1.27 | 1.23 | 1.04 | 0.03 | 0.10 | 0.06 | 3.55 | 3.38 | 4.45 | -0.05 | 0.01 | 0.01 | 1.605 | 1.182 | 81.49 | 21.5 |
| 6.9 | 1.25 | 1.17 | 0.91 | 0.10 | 0.13 | 0.06 | 3.23 | 3.10 | 3.99 | -0.07 | 0.02 | -0.01 | 1.537 | 1.119 | 78.24 | 20.0 |
| 7.0 | 1.37 | 1.20 | 0.93 | 0.12 | 0.14 | 0.08 | 3.02 | 2.83 | 3.71 | -0.01 | 0.07 | 0.01 | 1.510 | 1.055 | 74.84 | 18.5 |
| 7.1 | 1.42 | 1.34 | 0.96 | 0.09 | 0.10 | 0.07 | 2.88 | 2.56 | 3.42 | 0.01 | 0.15 | 0.02 | 1.491 | 0.990 | 71.26 | 17.0 |
| 7.2 | 1.59 | 1.59 | 1.07 | 0.08 | -0.04 | 0.06 | 2.67 | 2.37 | 3.17 | -0.01 | 0.16 | 0.03 | 1.499 | 0.913 | 66.65 | 15.4 |
| 7.3 | 1.80 | 1.84 | 1.22 | 0.13 | -0.08 | 0.06 | 2.63 | 2.33 | 2.96 | -0.02 | 0.03 | 0.03 | 1.536 | 0.859 | 63.57 | 14.5 |
| 7.4 | 1.95 | 2.05 | 1.43 | 0.16 | -0.05 | 0.04 | 2.64 | 2.35 | 2.83 | 0.09 | -0.02 | 0.05 | 1.579 | 0.825 | 61.89 | 14.0 |
| 7.5 | 2.03 | 2.19 | 1.65 | 0.02 | -0.02 | 0.04 | 2.70 | 2.42 | 2.84 | 0.15 | -0.06 | 0.02 | 1.621 | 0.819 | 62.23 | 14.1 |
| 7.6 | 2.07 | 2.29 | 1.72 | -0.04 | 0.03 | 0.05 | 2.64 | 2.47 | 2.88 | 0.03 | -0.06 | 0.06 | 1.639 | 0.813 | 62.60 | 14.1 |
| 7.7 | 2.22 | 2.40 | 1.84 | 0.02 | 0.05 | 0.02 | 2.59 | 2.51 | 2.88 | 0.00 | -0.05 | 0.06 | 1.669 | 0.796 | 62.12 | 14.0 |
| 7.8 | 2.41 | 2.56 | 1.91 | 0.04 | 0.08 | 0.01 | 2.63 | 2.59 | 2.97 | 0.01 | -0.04 | 0.05 | 1.711 | 0.797 | 63.02 | 14.4 |
| 7.9 | 2.55 | 2.66 | 1.90 | 0.05 | 0.09 | -0.01 | 2.74 | 2.76 | 3.04 | 0.04 | 0.00 | 0.04 | 1.743 | 0.817 | 65.46 | 15.1 |
| 8.0 | 2.69 | 2.69 | 1.84 | 0.03 | 0.07 | 0.01 | 2.88 | 2.96 | 3.07 | 0.07 | 0.03 | 0.02 | 1.765 | 0.842 | 68.29 | 15.7 |
| 8.1 | 2.78 | 2.56 | 1.82 | -0.03 | 0.04 | 0.04 | 3.11 | 3.15 | 3.00 | 0.07 | 0.02 | 0.05 | 1.773 | 0.871 | 71.50 | 16.2 |
| 8.2 | 2.76 | 2.48 | 1.87 | -0.02 | 0.06 | -0.01 | 3.41 | 3.13 | 3.03 | 0.01 | 0.01 | 0.11 | 1.781 | 0.896 | 74.45 | 16.6 |
| 8.3 | 2.55 | 2.50 | 1.80 | -0.01 | 0.05 | -0.09 | 3.62 | 3.21 | 3.05 | 0.07 | 0.05 | 0.06 | 1.774 | 0.929 | 78.12 | 17.1 |
| 8.4 | 2.35 | 2.43 | 1.75 | -0.09 | 0.00 | -0.07 | 3.71 | 3.36 | 2.99 | 0.06 | 0.01 | -0.01 | 1.757 | 0.955 | 81.26 | 17.5 |
| 8.5 | 2.13 | 2.24 | 1.75 | -0.11 | 0.04 | -0.05 | 3.74 | 3.37 | 2.86 | -0.03 | -0.03 | -0.03 | 1.723 | 0.964 | 83.07 | 17.4 |
| 8.6 | 1.96 | 2.20 | 1.89 | -0.06 | 0.08 | -0.02 | 3.64 | 3.30 | 2.77 | -0.06 | -0.01 | -0.03 | 1.707 | 0.948 | 82.61 | 17.0 |
| 8.7 | 1.94 | 2.18 | 2.06 | -0.03 | 0.10 | -0.05 | 3.56 | 3.29 | 2.80 | -0.05 | 0.00 | -0.03 | 1.715 | 0.938 | 82.70 | 16.8 |
| 8.8 | 1.86 | 2.24 | 2.14 | -0.05 | 0.10 | 0.00 | 3.56 | 3.29 | 2.96 | -0.05 | 0.06 | -0.12 | 1.725 | 0.947 | 84.47 | 17.1 |
| 8.9 | 1.81 | 2.23 | 2.08 | -0.02 | 0.05 | 0.11 | 3.46 | 3.46 | 3.06 | -0.11 | 0.08 | -0.06 | 1.724 | 0.964 | 87.00 | 17.4 |
| 9.0 | 1.86 | 2.06 | 2.09 | 0.05 | 0.04 | 0.07 | 3.44 | 3.53 | 3.08 | -0.07 | 0.08 | 0.02 | 1.719 | 0.976 | 89.00 | 17.6 |
| 9.1 | 1.82 | 1.88 | 2.06 | 0.01 | 0.00 | 0.05 | 3.53 | 3.51 | 3.19 | -0.01 | 0.08 | 0.01 | 1.707 | 0.998 | 92.02 | 18.0 |
| 9.2 | 1.67 | 1.78 | 1.99 | -0.02 | 0.00 | 0.08 | 3.49 | 3.35 | 3.17 | -0.05 | 0.04 | 0.03 | 1.674 | 0.996 | 92.90 | 17.8 |
| 9.3 | 1.64 | 1.83 | 2.05 | 0.01 | -0.01 | 0.02 | 3.34 | 3.19 | 3.17 | -0.06 | 0.04 | 0.10 | 1.667 | 0.970 | 91.39 | 17.2 |
| 9.4 | 1.77 | 2.01 | 2.09 | 0.01 | 0.01 | -0.03 | 3.25 | 3.16 | 3.30 | -0.07 | 0.02 | 0.03 | 1.694 | 0.956 | 91.11 | 17.1 |
| 9.5 | 1.88 | 2.09 | 1.98 | 0.02 | 0.01 | 0.01 | 3.38 | 3.35 | 3.46 | -0.07 | 0.02 | 0.02 | 1.720 | 0.987 | 95.02 | 17.8 |
| 9.6 | 1.81 | 1.98 | 1.80 | 0.01 | 0.02 | -0.02 | 3.49 | 3.44 | 3.48 | -0.07 | 0.01 | 0.03 | 1.703 | 1.019 | 99.11 | 18.4 |
| 9.7 | 1.74 | 1.95 | 1.70 | 0.06 | 0.06 | -0.03 | 3.58 | 3.47 | 3.41 | -0.12 | 0.04 | 0.00 | 1.691 | 1.030 | 101.27 | 18.5 |
| 9.8 | 1.58 | 1.86 | 1.67 | 0.12 | 0.02 | 0.00 | 3.55 | 3.53 | 3.30 | -0.03 | 0.08 | -0.04 | 1.667 | 1.038 | 103.12 | 18.6 |
| 9.9 | 1.57 | 1.74 | 1.76 | 0.03 | -0.02 | 0.04 | 3.45 | 3.49 | 3.24 | 0.02 | 0.07 | -0.01 | 1.655 | 1.025 | 102.86 | 18.3 |
| 10.0 | 1.61 | 1.76 | 1.84 | 0.00 | -0.03 | 0.01 | 3.43 | 3.36 | 3.30 | -0.05 | 0.01 | 0.00 | 1.662 | 1.012 | 102.58 | 18.0 |
| 10.1 | 1.64 | 1.93 | 1.83 | 0.06 | 0.02 | 0.03 | 3.45 | 3.39 | 3.47 | -0.08 | -0.01 | -0.04 | 1.685 | 1.019 | 104.34 | 18.3 |
| 10.2 | 1.70 | 1.99 | 1.67 | 0.10 | 0.07 | 0.09 | 3.48 | 3.56 | 3.48 | -0.04 | 0.02 | 0.00 | 1.691 | 1.036 | 107.12 | 18.7 |
| 10.3 | 1.75 | 1.94 | 1.72 | 0.09 | 0.05 | 0.05 | 3.63 | 3.75 | 3.39 | 0.01 | 0.09 | 0.08 | 1.705 | 1.052 | 109.84 | 19.0 |
| 10.4 | 1.68 | 1.81 | 1.84 | 0.07 | 0.00 | -0.03 | 3.82 | 3.83 | 3.44 | 0.03 | 0.09 | 0.04 | 1.714 | 1.078 | 113.66 | 19.6 |
| 10.5 | 1.49 | 1.74 | 1.92 | 0.03 | -0.01 | 0.03 | 3.93 | 3.90 | 3.68 | 0.05 | 0.08 | -0.02 | 1.721 | 1.115 | 118.64 | 20.4 |
| 10.6 | 1.34 | 1.63 | 1.79 | -0.02 | -0.04 | 0.06 | 3.89 | 3.97 | 3.89 | 0.01 | 0.07 | 0.04 | 1.705 | 1.149 | 123.40 | 21.1 |
| 10.7 | 1.32 | 1.58 | 1.70 | 0.00 | -0.02 | 0.03 | 3.85 | 3.94 | 4.04 | -0.03 | 0.06 | 0.03 | 1.697 | 1.162 | 125.97 | 21.3 |
| 10.8 | 1.41 | 1.77 | 1.53 | 0.00 | -0.06 | 0.06 | 3.94 | 4.06 | 4.24 | -0.04 | 0.08 | 0.04 | 1.724 | 1.184 | 129.61 | 21.8 |
| 10.9 | 1.35 | 1.66 | 1.27 | 0.05 | -0.07 | 0.04 | 4.30 | 4.66 | 4.41 | -0.06 | 0.02 | 0.08 | 1.747 | 1.276 | 140.95 | 23.8 |
| 11.0 | 0.89 | 0.98 | 0.87 | 0.08 | -0.05 | 0.02 | 4.55 | 4.94 | 4.52 | -0.02 | 0.01 | 0.08 | 1.684 | 1.386 | 154.56 | 26.2 |
| 11.1 | 0.47 | 0.39 | 0.42 | 0.07 | -0.02 | -0.01 | 4.47 | 4.72 | 4.35 | 0.03 | -0.01 | 0.09 | 1.575 | 1.433 | 161.23 | 27.4 |
| 11.2 | 0.04 | 0.10 | 0.15 | 0.02 | -0.01 | -0.02 | 4.29 | 4.36 | 4.05 | 0.02 | 0.03 | 0.09 | 1.472 | 1.439 | 163.31 | 28.0 |
| 11.3 | -0.20 | -0.04 | 0.07 | 0.04 | -0.05 | -0.04 | 3.84 | 4.05 | 3.67 | 0.01 | 0.02 | 0.08 | 1.378 | 1.398 | 160.16 | 27.6 |
| 11.4 | -0.12 | -0.02 | 0.18 | 0.01 | -0.02 | -0.06 | 3.47 | 3.75 | 3.44 | 0.03 | -0.01 | 0.08 | 1.335 | 1.330 | 153.63 | 26.0 |
| 11.5 | 0.04 | 0.08 | 0.30 | -0.02 | -0.01 | -0.08 | 3.32 | 3.62 | 3.35 | 0.02 | 0.04 | 0.05 | 1.337 | 1.283 | 149.53 | 24.8 |
| 12.0 | 0.23 | -0.14 | 0.26 | 0.01 | -0.01 | -0.07 | 3.23 | 3.26 | 3.54 | -0.04 | 0.03 | -0.08 | 1.315 | 1.271 | 154.56 | 24.7 |
| 12.5 | -0.23 | -0.37 | -0.34 | 0.01 | -0.04 | -0.07 | 2.92 | 2.92 | 3.13 | 0.00 | -0.03 | -0.01 | 1.160 | 1.288 | 163.22 | 26.6 |
| 13.0 | -0.41 | -0.40 | -0.24 | -0.01 | -0.06 | 0.04 | 2.86 | 2.62 | 3.00 | 0.00 | -0.05 | -0.04 | 1.117 | 1.265 | 166.65 | 26.6 |
| 13.5 | -0.75 | -0.72 | -0.75 | 0.08 | 0.02 | 0.00 | 2.39 | 2.28 | 2.41 | -0.01 | -0.06 | 0.00 | 0.931 | 1.267 | 173.41 | 30.2 |
| 14.0 | -0.67 | -0.60 | -0.81 | -0.01 | 0.09 | 0.02 | 1.84 | 1.75 | 2.00 | 0.02 | -0.03 | 0.00 | 0.805 | 1.158 | 164.33 | 29.9 |
| 14.5 | -0.53 | -0.42 | -0.69 | 0.01 | 0.03 | -0.01 | 1.68 | 1.57 | 1.51 | -0.02 | -0.04 | 0.03 | 0.752 | 1.053 | 154.80 | 28.1 |
| 15.0 | -0.40 | -0.33 | -0.48 | 0.03 | 0.02 | -0.01 | 1.39 | 1.33 | 1.25 | -0.02 | 0.01 | 0.04 | 0.700 | 0.947 | 143.90 | 26.1 |
| 15.5 | -0.26 | -0.16 | -0.24 | 0.03 | 0.04 | 0.01 | 1.18 | 1.19 | 1.03 | 0.01 | 0.00 | -0.02 | 0.684 | 0.828 | 130.05 | 22.4 |
| 16.0 | -0.07 | 0.01 | 0.01 | 0.02 | 0.00 | 0.01 | 1.10 | 1.10 | 0.99 | 0.03 | -0.01 | 0.02 | 0.723 | 0.735 | 119.19 | 17.6 |
| 16.5 | 0.03 | 0.14 | 0.08 | 0.03 | 0.02 | 0.01 | 1.05 | 1.02 | 0.96 | 0.01 | -0.02 | -0.02 | 0.741 | 0.683 | 114.18 | 15.3 |
| 17.0 | 0.16 | 0.21 | 0.21 | 0.00 | 0.01 | 0.01 | 0.98 | 1.06 | 0.97 | 0.03 | -0.02 | -0.01 | 0.780 | 0.643 | 110.78 | 12.9 |
| 17.5 | 0.17 | 0.18 | 0.21 | -0.01 | 0.03 | 0.00 | 0.98 | 1.02 | 0.95 | 0.03 | -0.01 | -0.01 | 0.770 | 0.636 | 112.79 | 12.9 |
| 18.0 | 0.25 | 0.27 | 0.30 | 0.00 | 0.02 | 0.00 | 0.89 | 0.91 | 0.86 | 0.00 | 0.02 | 0.01 | 0.774 | 0.572 | 104.37 | 10.9 |
| 18.5 | 0.33 | 0.33 | 0.33 | 0.01 | 0.02 | 0.00 | 0.89 | 0.92 | 0.86 | 0.01 | 0.00 | 0.01 | 0.800 | 0.557 | 104.47 | 9.9 |

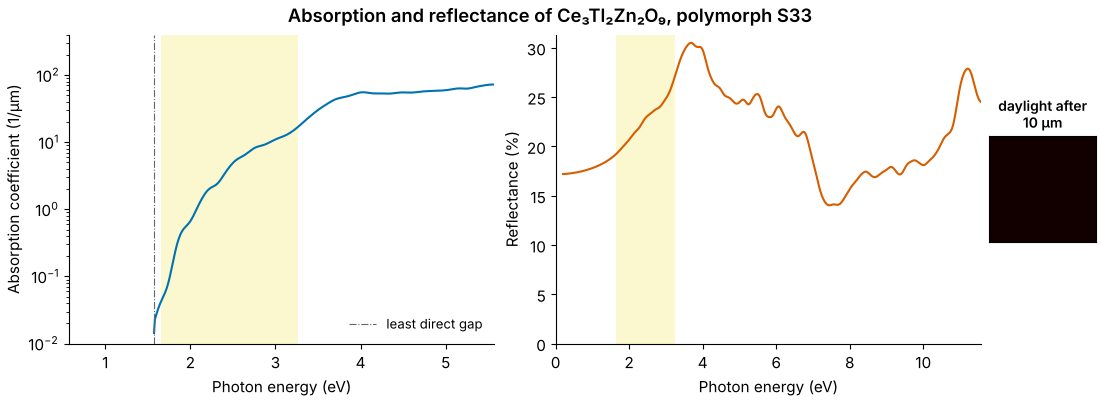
The absorption coefficient of the mean permittivity (left), and the reflectance face on as a mean over polarisations, smoothed by 0.05 eV (middle), moved up by 0.95 eV to HSE06's gap. Yellow marks the visible range. The square is the colour of daylight after 10 µm of the crystal, with no loss to reflection.

Daylight that has passed 10 µm of the crystal has the CIELAB coordinates L* 1, a* 6, b* 1, which is black. With no shift it has L* 0, a* 0, b* 0, which is black. Daylight and the eye are the CIE's standards, D65 and the observer of 1931.

These are the most prominent peaks of the mean ε₂ between bands below 12 eV, after smoothing by 0.1 eV. The shares are those of the transitions within 0.25 eV of each, by the shells on which they start and end.

| Energy (eV) | ε₂ | Largest shares |
| --- | --- | --- |
| 3.90 | 7.06 | O p → Ce f 57% |
| 11.02 | 4.52 | O p → Ce d 35%, O p → O p 10% and O p → Tl p 8% |

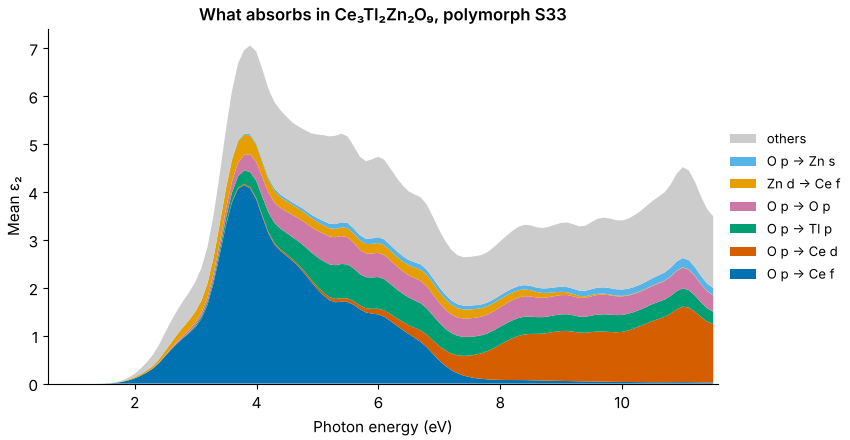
The mean ε₂, moved up by 0.95 eV to HSE06's gap, smoothed by 0.1 eV and split by the shells on which its transitions start and end. The shares are those at the coarser mesh's points, by the states' weights in the atoms' spheres.

#### Energy loss and films

A fast electron loses energy in proportion to −Im(1/ε), which peaks at a plasmon, where ε₁ passes through zero. A peak at which ε₁ stays far from zero comes from transitions between bands, and the main plasmon can lie above the range shown. Local fields, which are left out, move such peaks, and transitions above 30 eV count here only by their static part. The curve is highest near the end of its range, and isn't reliable there, since local fields can damp such a rise strongly and the calculated bands are running out.

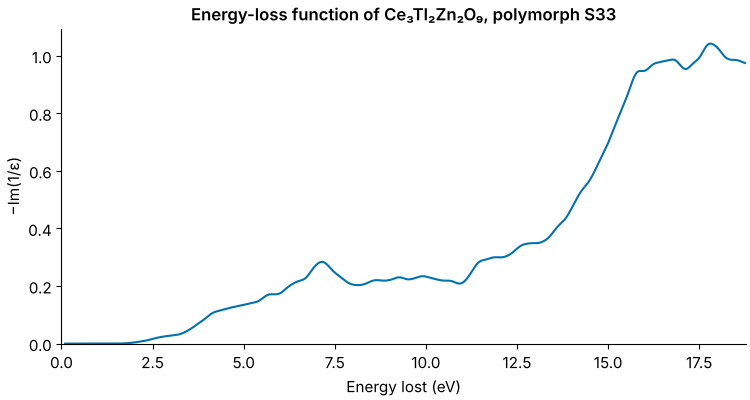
The loss function of the mean permittivity, as fast electrons would see it at small angles, moved up by 0.95 eV to HSE06's gap, smoothed by 0.1 eV.

A free-standing film of thickness d passes the share |(1 − r²) e^(iδ) / (1 − r² e^(2iδ))|² of the light, with r = (√ε − 1)/(√ε + 1) and δ = 2π √ε d/λ. The table gives it in %, for the mean permittivity.

| Wavelength (nm) | 50 nm | 200 nm | 1000 nm |
| --- | --- | --- | --- |
| 193 | 1.9 | 0.0 | 0.0 |
| 248 | 3.8 | 0.0 | 0.0 |
| 355 | 13.6 | 0.1 | 0.0 |
| 405 | 31.5 | 5.6 | 0.0 |
| 486 | 34.3 | 17.7 | 0.2 |
| 589 | 40.8 | 57.9 | 19.0 |
| 656 | 45.6 | 44.1 | 53.8 |
| 1064 | 67.6 | 95.3 | 54.6 |
| 1550 | 81.1 | 53.5 | 82.0 |
| 2500 | 91.6 | 52.8 | 96.6 |

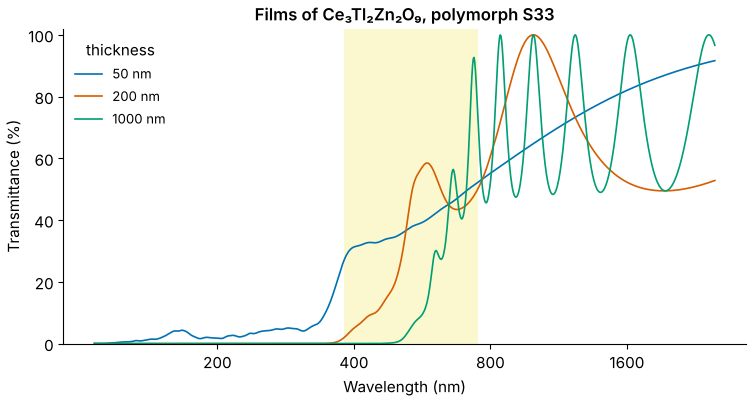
The transmittance of free-standing films of fine grains, with their interference fringes, moved up by 0.95 eV to HSE06's gap. Yellow marks the visible range.

#### Refractive index

Under the gap the principal indices are the roots of the tensor's eigenvalues, and the birefringence is the greatest less the least. The lattice's part, which lowers the index in the infrared, is left out.

| Wavelength (nm) | Least | Middle | Greatest | Mean | Birefringence |
| --- | --- | --- | --- | --- | --- |
| 1064 | 2.433 | 2.478 | 2.521 | 2.478 | 0.088 |
| 1550 | 2.400 | 2.443 | 2.484 | 2.443 | 0.084 |
| 2500 | 2.384 | 2.426 | 2.466 | 2.425 | 0.082 |
| 5000 | 2.377 | 2.418 | 2.458 | 2.418 | 0.081 |

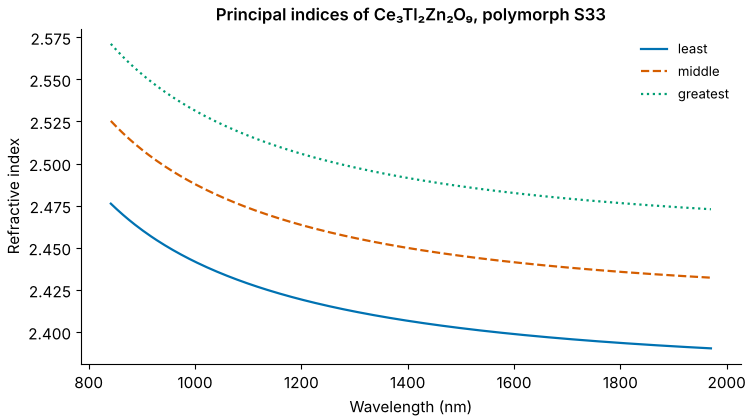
The three principal refractive indices where the crystal doesn't absorb by direct transitions, moved up by 0.95 eV to HSE06's gap. The lattice's part is left out.

Up to 1.18 eV the mean permittivity fits Sellmeier's form n² = 3.5476 + 2.2857 λ²/(λ² − 0.13365), with λ in µm, and misses by 6.1e-05 as a root mean square. From it come the group index, n − λ dn/dλ, and the dispersion of the group velocity, λ³/(2πc²) d²n/dλ². The lattice's part, which turns the dispersion negative in the infrared, is left out.

| Wavelength (nm) | Index | Group index | Dispersion (fs²/mm) |
| --- | --- | --- | --- |
| 1064 | 2.478 | 2.618 | 918 |
| 1550 | 2.443 | 2.501 | 514 |
| 2500 | 2.426 | 2.447 | 287 |

#### Excitons

The band structure's run gave the edges' curvatures along x, y and z, as inverse masses in units of the free electron's: 1.113, 1.470, 0.000 for holes and 0.063, 0.178, 0.000 for electrons. Their means are 0.861 and 0.080, so the reduced mass is μ = 1/(0.861 + 0.080) = 1.062. With the electronic permittivity ε = 5.83, the hydrogen model binds an exciton by 13.606 eV × μ/ε² = 425 meV, at a radius of 0.529 Å × ε/μ = 2.9 Å. That radius is under 8 Å, the least at which the model is trusted here, so the number only says that the exciton is tightly bound.

#### As a solar absorber

A film of thickness d with a mirror behind it absorbs the share 1 − exp(−2αd) of each energy in the standard spectrum AM1.5G (ASTM G173, 1000 W/m²), which gives its short-circuit current J. Its dark current is taken as the emission of a perfect absorber with its gap of 1.5731 eV, without spin–orbit coupling, at 300 K: J₀ = 2πq (kT)³ (x² + 2x + 2) exp(−x)/(h³c²) = 3.92e-21 mA/cm², with q the electron's charge and x the gap over kT. So a weak edge lowers the current, and isn't allowed to raise the open-circuit voltage, V = kT ln(J/J₀ + 1)/q. The efficiency is the greatest power on the diode's curve, J × V × the fill factor, over the sunlight's. All the sunlight above the gap would give 26.4 mA/cm² and 31.0%, which is Shockley and Queisser's limit. Defects, reflection and transport are left out.

| Thickness (nm) | J (mA/cm²) | Share of the light above the gap (%) | V (V) | Fill factor | Efficiency (%) |
| --- | --- | --- | --- | --- | --- |
| 50 | 5.59 | 21 | 1.259 | 0.901 | 6.3 |
| 100 | 8.34 | 32 | 1.270 | 0.902 | 9.5 |
| 200 | 11.33 | 43 | 1.278 | 0.902 | 13.1 |
| 500 | 15.12 | 57 | 1.285 | 0.903 | 17.5 |
| 1000 | 17.70 | 67 | 1.289 | 0.903 | 20.6 |
| 2000 | 19.95 | 75 | 1.292 | 0.903 | 23.3 |
| 5000 | 22.39 | 85 | 1.295 | 0.904 | 26.2 |

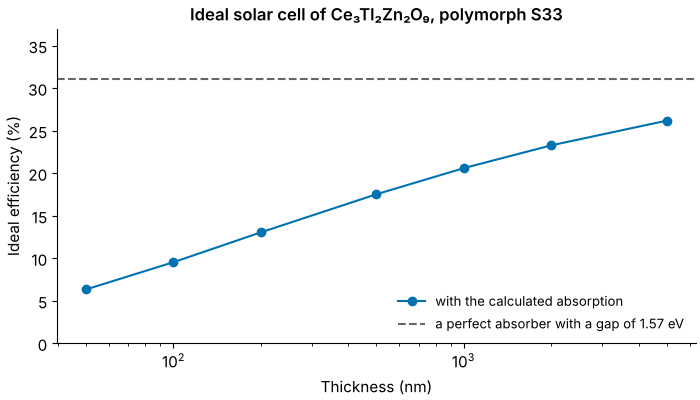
An ideal solar cell's efficiency against the film's thickness, with two passes of the light and a perfect absorber's dark current.

#### Error bars

Each value was found again from the coarser mesh's spectrum, and with the gap raised by its own error bar. Its error bar is the root of the sum of the two changes' squares. That covers the sampling of the Brillouin zone alone. The last column has each value with r²SCAN+rVV10's own gap, and so shows how much it hangs on the functional. Neither covers excitons, local fields or the lattice's motion.

|  | Finer mesh | Coarser mesh | Gap raised by its error bar | ± | With no shift |
| --- | --- | --- | --- | --- | --- |
| Mean electronic permittivity after the shift | 5.833 | 5.912 | 5.500 | 0.343 | 6.900 |
| Least principal permittivity | 5.638 | 5.669 | 5.326 | 0.314 | 6.633 |
| Greatest principal permittivity | 6.027 | 6.177 | 5.674 | 0.383 | 7.164 |
| Mean index at 1064 nm | 2.4775 | 2.4977 | 2.3907 | 0.0891 | – |
| Birefringence at 1064 nm without local fields | 0.0884 | 0.1188 | 0.0798 | 0.0316 | – |
| Energy at which absorption first reaches 1 per µm (eV) | 2.072 | 1.859 | 2.456 | 0.439 | 1.243 |
| Absorption 0.5 eV above the least direct gap (1/µm) | 1.01 | 1.27 | 1.22 | 0.34 | 0.53 |
| Absorption 1 eV above the least direct gap (1/µm) | 5.80 | 6.86 | 6.80 | 1.46 | 3.57 |
| Ideal solar efficiency of a 500 nm film (%) | 17.53 | 20.46 | 12.46 | 5.85 | 13.06 |
| Ideal solar efficiency of a 2 µm film (%) | 23.28 | 26.29 | 17.01 | 6.96 | 16.20 |
| Solar limit of a perfect absorber with the same gap (%) | 31.03 | 31.03 | 23.07 | 7.96 | 20.17 |
| Reflectance at 589 nm (%) | 21.23 | 21.26 | 18.89 | 2.34 | 25.90 |

The error bar of HSE06's gaps is the 0.4161 eV between its two meshes, and covers the mesh alone.

#### Limits

The shift rests on HSE06. Another hybrid can give another gap, which the error bars don't cover.

The exciton's radius is too small for the hydrogen model, so its binding is only a rough size.

Local fields differ between the axes, so they can change the birefringence by far more than its error bar here. A self-consistent response to a field includes them, and this spectrum doesn't.

Gaussians at a few k-points give the absorption just above the edge as separate bumps, and what they spill under the least direct gap is cut from ε₂ but kept in ε₁. So the onset and any thin film's efficiency are rough.

Further known sources of error: the PAW files or their frozen cores.
